# Simulated properties of Na4Li4In5Cu5P6, polymorph S17

The nominal charges in Na4Li4In5Cu5P6 are Na +1, Li +1, In +1, Cu +1 and P -3. A structure search gave the polymorphs and their orderings their names. “The learned potential” is the interatomic potential of that search. These logs supplement a report on the compound, whose other calculations supply the inputs that aren't derived here.

S17, an ordered state, as partly relaxed in r²SCAN+rVV10 with no U, in fractional coordinates:
Pm; a 14.601, b 3.965, c 15.513, α 90.0, β 95.5, γ 90.0
Na 1b 0.179 0.500 0.345
Na 1a 0.025 0.000 0.206
Na 1a 0.075 0.000 0.479
Na 1b 0.378 0.500 0.136
Na 1b 0.671 0.500 0.337
Na 1a 0.546 0.000 0.206
Na 1a 0.546 0.000 0.474
Na 1b 0.849 0.500 0.812
Li 1b 0.428 0.500 0.928
Li 1b 0.240 0.500 0.567
Li 1b 0.377 0.500 0.462
Li 1a 0.662 0.000 0.039
Li 1a 0.920 0.000 0.974
Li 1b 0.858 0.500 0.219
Li 1b 0.904 0.500 0.511
Li 1b 0.638 0.500 0.903
In 1a 0.359 0.000 0.325
In 1a 0.055 0.000 0.859
In 1a 0.308 0.000 0.797
In 1b 0.164 0.500 0.764
In 1a 0.979 0.000 0.682
In 1b 0.076 0.500 0.003
In 1a 0.861 0.000 0.353
In 1b 0.637 0.500 0.683
In 1a 0.783 0.000 0.643
In 1a 0.490 0.000 0.742
Cu 1b 0.257 0.500 0.976
Cu 1a 0.208 0.000 0.055
Cu 1a 0.392 0.000 0.577
Cu 1a 0.484 0.000 0.023
Cu 1b 0.189 0.500 0.146
Cu 1b 0.797 0.500 0.990
Cu 1a 0.843 0.000 0.104
Cu 1b 0.690 0.500 0.147
Cu 1b 0.727 0.500 0.532
Cu 1a 0.671 0.000 0.789
P 1b 0.928 0.500 0.085
P 1a 0.219 0.000 0.209
P 1b 0.470 0.500 0.326
P 1a 0.272 0.000 0.470
P 1b 0.063 0.500 0.614
P 1a 0.333 0.000 0.970
P 1b 0.557 0.500 0.054
P 1a 0.743 0.000 0.210
P 1b 0.972 0.500 0.359
P 1a 0.743 0.000 0.467
P 1b 0.471 0.500 0.605
P 1a 0.759 0.000 0.915
Na has 2 to 6 P at 2.83–3.33 Å; Li has 3 or 4 P at 2.40–3.10 Å; In has 0 to 4 P at 2.55–2.89 Å; Cu has 1 to 3 P at 2.23–2.38 Å; Cu–Cu contacts of 2.47–2.48 Å; In–Cu contacts of 2.60 Å.
By those neighbours, the Na polyhedra share corners and edges with one another and form chains; the Li polyhedra share corners and edges with one another and form chains; the In polyhedra share corners with one another and form isolated groups and chains; the Cu polyhedra share corners with one another and form chains. All the bonds between cations and anions together form isolated groups and sheets.

A calculation below may use another cell or other axes, or relax the structure again.

## Charges and bonding of Na4Li4In5Cu5P6 in polymorph S17

It is one ordered structure, in space group Pm.

Bader's analysis divides space at the surfaces across which the electron density has no gradient, so that each nucleus has a basin. The basins were found in the density of all electrons, rebuilt from the projector-augmented waves, with the weights of Yu and Trinkle in critic2. The smooth valence density was then added up in them, since a grid can't resolve the cusps at the nuclei.

The cell has 48 atoms, and these vectors in Å, which fix the axes x, y and z and all fractional coordinates: a₁ = (0.0000, -3.9655, 0.0000); a₂ = (-14.6008, 0.0000, -0.0058); a₃ = (1.4797, 0.0000, -15.4425). The density is that of r²SCAN+rVV10 in VASP at 600 eV, on an 8×3×2 mesh of k-points, and is tabulated on a grid of 72×250×270 points.

```
       N       E                     dE             d eps       ncg     rms          rms(c)
DAV:   1    -0.512401569173E+03   -0.51240E+03   -0.13612E+01 15768   0.516E+01    0.142E+01
DAV:   2    -0.511705939996E+03    0.69563E+00   -0.12265E+01 15912   0.512E+01    0.100E+01
DAV:   3    -0.511277150808E+03    0.42879E+00   -0.42595E+00 16336   0.263E+01    0.364E+00
DAV:   4    -0.511274542915E+03    0.26079E-02   -0.10005E+00 17408   0.115E+01    0.347E+00
DAV:   5    -0.511314669546E+03   -0.40127E-01   -0.40035E-01 18144   0.464E+00    0.305E+00
DAV:   6    -0.511322137221E+03   -0.74677E-02   -0.17021E-01 16176   0.471E+00    0.178E+00
DAV:   7    -0.511322217300E+03   -0.80080E-04   -0.59514E-02 15776   0.353E+00    0.791E-01
DAV:   8    -0.511319554595E+03    0.26627E-02   -0.34047E-02 15872   0.282E+00    0.398E-01
DAV:   9    -0.511319963432E+03   -0.40884E-03   -0.11428E-02 16880   0.108E+00    0.336E-01
DAV:  10    -0.511320278028E+03   -0.31460E-03   -0.40776E-03 17056   0.558E-01    0.311E-01
DAV:  11    -0.511320326918E+03   -0.48890E-04   -0.75748E-04 14136   0.143E-01    0.329E-01
DAV:  12    -0.511320416425E+03   -0.89508E-04   -0.95769E-05 11848   0.121E-01    0.385E-01
DAV:  13    -0.511319774039E+03    0.64239E-03   -0.13959E-03 13152   0.554E-01    0.202E-01
DAV:  14    -0.511319689145E+03    0.84894E-04   -0.48412E-04 13912   0.186E-01    0.207E-01
DAV:  15    -0.511319692642E+03   -0.34967E-05   -0.10627E-04 11072   0.945E-02
   1 F= -.51131969E+03 E0= -.51130139E+03  d E =-.365954E-01
```

This is critic2's table, with the atoms in order of atomic number. Volumes are in bohr³, each of 0.14818 Å³. The last column has the valence electrons in each basin, and the columns cp, ncp and mult, which label the sites, aren't used. Nor are Pop and Lap, the sums of the whole density and its Laplacian, which the cusps spoil.

```
* Integrated atomic properties
# Integrable properties 1 to 4
# Id   cp   ncp   Name  Z   mult     Volume            Pop             Lap          electrons
  1    1    1      Li   3   --   2.66684450E+01  2.12935226E+00 -4.44876624E-02  2.12933446E+00
  2    2    2      Li   3   --   2.91629857E+01  2.12061271E+00  3.29328543E-03  2.11963377E+00
  3    3    3      Li   3   --   2.23648403E+01  2.14608999E+00  1.90865291E-02  2.14609381E+00
  4    4    4      Li   3   --   2.22646113E+01  2.13978812E+00 -4.81174708E-01  2.14025505E+00
  5    5    5      Li   3   --   2.33455936E+01  2.15016393E+00  2.21644565E-01  2.14863023E+00
  6    6    6      Li   3   --   2.19722052E+01  2.14301764E+00  1.13379378E-01  2.14308414E+00
  7    7    7      Li   3   --   2.80071056E+01  2.11811267E+00  3.67112654E-01  2.11631912E+00
  8    8    8      Li   3   --   2.72947722E+01  2.12930681E+00  2.07925358E-02  2.12949710E+00
  9    9    9      Na   11  --   6.59723336E+01  1.02804516E+01  1.49420406E-01  6.17814386E+00
  10   10   10     Na   11  --   6.54730648E+01  1.01259896E+01 -2.16317715E-01  6.17039185E+00
  11   11   11     Na   11  --   6.56925099E+01  1.02076451E+01 -4.30000350E-01  6.18098505E+00
  12   12   12     Na   11  --   6.42338669E+01  1.01518785E+01  1.45332472E-01  6.17245578E+00
  13   13   13     Na   11  --   6.37045681E+01  1.04774663E+01  1.43655747E-01  6.18105779E+00
  14   14   14     Na   11  --   6.42035385E+01  1.01170172E+01  3.90830662E-01  6.18597252E+00
  15   15   15     Na   11  --   6.63287808E+01  1.01751372E+01  4.02050935E-01  6.16981033E+00
  16   16   16     Na   11  --   6.66315657E+01  1.04072622E+01  6.64321599E-01  6.17255482E+00
  17   17   17     P    15  --   1.77752198E+02  1.76993516E+01  1.95581441E+00  6.19263383E+00
  18   18   18     P    15  --   1.89968644E+02  1.60108043E+01 -2.06661887E+00  6.07171750E+00
  19   19   19     P    15  --   2.53337188E+02  1.65324957E+01 -9.79944811E-02  6.53814885E+00
  20   20   20     P    15  --   2.41452293E+02  1.73140013E+01 -7.76958841E-01  6.64060461E+00
  21   21   21     P    15  --   2.29267832E+02  1.66087058E+01  8.48565183E-01  6.33847915E+00
  22   22   22     P    15  --   1.55808343E+02  1.61710506E+01  2.86641883E+00  5.99923934E+00
  23   23   23     P    15  --   1.99361235E+02  1.63879388E+01 -2.65968194E-01  6.34425714E+00
  24   24   24     P    15  --   1.74252784E+02  1.65176050E+01 -6.27145508E-01  6.21038595E+00
  25   25   25     P    15  --   2.53938386E+02  1.75595574E+01 -1.76822314E+00  6.53064600E+00
  26   26   26     P    15  --   1.93333783E+02  1.63420008E+01 -1.95217640E-01  6.12550250E+00
  27   27   27     P    15  --   1.87085026E+02  1.59555544E+01 -3.08114853E-02  6.10948928E+00
  28   28   28     P    15  --   1.88169127E+02  1.64460614E+01 -3.63872314E-01  6.31485356E+00
  29   29   29     Cu   29  --   1.00934721E+02  2.86616048E+01 -4.58981921E+00  1.09452948E+01
  30   30   30     Cu   29  --   9.58856021E+01  3.56873013E+01  1.85716926E+00  1.09553517E+01
  31   31   31     Cu   29  --   1.19186165E+02  3.73962001E+01 -1.93522097E+00  1.09879321E+01
  32   32   32     Cu   29  --   1.28373187E+02  3.13417658E+01  9.98182223E-01  1.10886727E+01
  33   33   33     Cu   29  --   1.09607009E+02  2.81675680E+01  1.86543853E+00  1.10217658E+01
  34   34   34     Cu   29  --   1.02439978E+02  2.81482406E+01 -3.45597544E-01  1.09727388E+01
  35   35   35     Cu   29  --   9.81329191E+01  3.18676997E+01  7.19427954E-02  1.09470390E+01
  36   36   36     Cu   29  --   1.08023912E+02  2.83314781E+01 -7.07295347E-03  1.09904486E+01
  37   37   37     Cu   29  --   1.23805740E+02  2.91524910E+01 -3.39733680E-01  1.11756309E+01
  38   38   38     Cu   29  --   1.30361353E+02  3.06050834E+01 -3.79435453E-01  1.13596714E+01
  39   39   39     In   49  --   1.46867584E+02  4.69736127E+01  9.13822905E-01  1.23165013E+01
  40   40   40     In   49  --   2.09814239E+02  5.44168103E+01 -7.14045932E-01  1.33350739E+01
  41   41   41     In   49  --   2.02267445E+02  8.43216560E+01 -6.30983237E+00  1.28693822E+01
  42   42   42     In   49  --   1.78514744E+02  5.07274567E+01  2.20195123E+00  1.28402973E+01
  43   43   43     In   49  --   1.81286563E+02  5.24600591E+01  2.48121432E-01  1.27139242E+01
  44   44   44     In   49  --   1.57150863E+02  8.03282585E+01  4.48370527E+00  1.27791141E+01
  45   45   45     In   49  --   1.47021037E+02  4.79343741E+01  2.52154089E-01  1.23599618E+01
  46   46   46     In   49  --   1.55721619E+02  4.72673546E+01  2.33482661E-01  1.27923494E+01
  47   47   47     In   49  --   1.76599437E+02  4.72694024E+01 -8.07427836E-01  1.28925162E+01
  48   48   48     In   49  --   1.94925226E+02  4.71407415E+01  1.35528727E+00  1.27561569E+01
------------------------------------------------------------------------------------------------
  Sum                            6.03396697E+03  1.16676358E+03 -2.65958144E-10  3.80000001E+02
```

critic2 took 18.1 s, reading the grids included, with 16 threads (AMD EPYC).

The basins hold 380.000 of the cell's 380 valence electrons, and fill 894.14 of its 894.14 Å³. An atom's charge is the valence count that the calculation gives it, less the electrons N in its basin. Its radius is that of a sphere of the basin's volume.

| Site | Atoms | Fractional position | Valence | N | Charge (e) | Volume (Å³) | Radius (Å) |
| --- | --- | --- | --- | --- | --- | --- | --- |
| Na1 | 1 | 0.500 0.179 0.345 | 7 | 6.178 | +0.822 | 9.78 | 1.33 |
| Na2 | 1 | 0.000 0.025 0.206 | 7 | 6.170 | +0.830 | 9.70 | 1.32 |
| Na3 | 1 | 0.000 0.075 0.479 | 7 | 6.181 | +0.819 | 9.73 | 1.32 |
| Na4 | 1 | 0.500 0.378 0.136 | 7 | 6.173 | +0.827 | 9.52 | 1.31 |
| Na5 | 1 | 0.500 0.671 0.337 | 7 | 6.181 | +0.819 | 9.44 | 1.31 |
| Na6 | 1 | 0.000 0.546 0.206 | 7 | 6.186 | +0.814 | 9.51 | 1.31 |
| Na7 | 1 | 0.000 0.546 0.474 | 7 | 6.170 | +0.830 | 9.83 | 1.33 |
| Na8 | 1 | 0.500 0.849 0.812 | 7 | 6.173 | +0.827 | 9.87 | 1.33 |
| Li1 | 1 | 0.500 0.428 0.928 | 3 | 2.129 | +0.871 | 3.95 | 0.98 |
| Li2 | 1 | 0.500 0.240 0.567 | 3 | 2.120 | +0.880 | 4.32 | 1.01 |
| Li3 | 1 | 0.500 0.377 0.462 | 3 | 2.146 | +0.854 | 3.31 | 0.92 |
| Li4 | 1 | 0.000 0.662 0.039 | 3 | 2.140 | +0.860 | 3.30 | 0.92 |
| Li5 | 1 | 0.000 0.920 0.974 | 3 | 2.149 | +0.851 | 3.46 | 0.94 |
| Li6 | 1 | 0.500 0.858 0.219 | 3 | 2.143 | +0.857 | 3.26 | 0.92 |
| Li7 | 1 | 0.500 0.904 0.511 | 3 | 2.116 | +0.884 | 4.15 | 1.00 |
| Li8 | 1 | 0.500 0.638 0.903 | 3 | 2.130 | +0.870 | 4.04 | 0.99 |
| In1 | 1 | 0.000 0.359 0.325 | 13 | 12.316 | +0.684 | 21.76 | 1.73 |
| In2 | 1 | 0.000 0.055 0.859 | 13 | 13.335 | -0.335 | 31.09 | 1.95 |
| In3 | 1 | 0.000 0.308 0.797 | 13 | 12.869 | +0.131 | 29.97 | 1.93 |
| In4 | 1 | 0.500 0.164 0.764 | 13 | 12.840 | +0.160 | 26.45 | 1.85 |
| In5 | 1 | 0.000 0.979 0.682 | 13 | 12.714 | +0.286 | 26.86 | 1.86 |
| In6 | 1 | 0.500 0.076 0.003 | 13 | 12.779 | +0.221 | 23.29 | 1.77 |
| In7 | 1 | 0.000 0.861 0.353 | 13 | 12.360 | +0.640 | 21.79 | 1.73 |
| In8 | 1 | 0.500 0.637 0.683 | 13 | 12.792 | +0.208 | 23.08 | 1.77 |
| In9 | 1 | 0.000 0.783 0.643 | 13 | 12.893 | +0.107 | 26.17 | 1.84 |
| In10 | 1 | 0.000 0.490 0.742 | 13 | 12.756 | +0.244 | 28.88 | 1.90 |
| Cu1 | 1 | 0.500 0.257 0.976 | 11 | 10.945 | +0.055 | 14.96 | 1.53 |
| Cu2 | 1 | 0.000 0.208 0.055 | 11 | 10.955 | +0.045 | 14.21 | 1.50 |
| Cu3 | 1 | 0.000 0.392 0.577 | 11 | 10.988 | +0.012 | 17.66 | 1.62 |
| Cu4 | 1 | 0.000 0.484 0.023 | 11 | 11.089 | -0.089 | 19.02 | 1.66 |
| Cu5 | 1 | 0.500 0.189 0.146 | 11 | 11.022 | -0.022 | 16.24 | 1.57 |
| Cu6 | 1 | 0.500 0.797 0.990 | 11 | 10.973 | +0.027 | 15.18 | 1.54 |
| Cu7 | 1 | 0.000 0.843 0.104 | 11 | 10.947 | +0.053 | 14.54 | 1.51 |
| Cu8 | 1 | 0.500 0.690 0.147 | 11 | 10.990 | +0.010 | 16.01 | 1.56 |
| Cu9 | 1 | 0.500 0.727 0.532 | 11 | 11.176 | -0.176 | 18.35 | 1.64 |
| Cu10 | 1 | 0.000 0.671 0.789 | 11 | 11.360 | -0.360 | 19.32 | 1.66 |
| P1 | 1 | 0.500 0.928 0.085 | 5 | 6.193 | -1.193 | 26.34 | 1.85 |
| P2 | 1 | 0.000 0.219 0.209 | 5 | 6.072 | -1.072 | 28.15 | 1.89 |
| P3 | 1 | 0.500 0.470 0.326 | 5 | 6.538 | -1.538 | 37.54 | 2.08 |
| P4 | 1 | 0.000 0.273 0.470 | 5 | 6.641 | -1.641 | 35.78 | 2.04 |
| P5 | 1 | 0.500 0.063 0.614 | 5 | 6.338 | -1.338 | 33.97 | 2.01 |
| P6 | 1 | 0.000 0.333 0.970 | 5 | 5.999 | -0.999 | 23.09 | 1.77 |
| P7 | 1 | 0.500 0.557 0.054 | 5 | 6.344 | -1.344 | 29.54 | 1.92 |
| P8 | 1 | 0.000 0.743 0.210 | 5 | 6.210 | -1.210 | 25.82 | 1.83 |
| P9 | 1 | 0.500 0.972 0.359 | 5 | 6.531 | -1.531 | 37.63 | 2.08 |
| P10 | 1 | 0.000 0.743 0.467 | 5 | 6.125 | -1.125 | 28.65 | 1.90 |
| P11 | 1 | 0.500 0.471 0.606 | 5 | 6.109 | -1.109 | 27.72 | 1.88 |
| P12 | 1 | 0.000 0.759 0.915 | 5 | 6.315 | -1.315 | 27.88 | 1.88 |

For an error bar the charges were found again in r²SCAN with lighter settings: 500 eV, a 6×2×2 mesh, a grid of 60×216×216 points and no rVV10.

```
* Integrated atomic properties
# Integrable properties 1 to 4
# Id   cp   ncp   Name  Z   mult     Volume            Pop             Lap          electrons
  1    1    1      Li   3   --   2.67481915E+01  2.12854375E+00  5.90343358E-02  2.12936152E+00
  2    2    2      Li   3   --   2.94615246E+01  2.11986177E+00 -3.74911134E-03  2.12024909E+00
  3    3    3      Li   3   --   2.24262739E+01  2.14593010E+00  7.74419526E-02  2.14588745E+00
  4    4    4      Li   3   --   2.24091136E+01  2.14075394E+00 -1.02263280E-01  2.14079107E+00
  5    5    5      Li   3   --   2.35507484E+01  2.14970133E+00 -3.94581607E-01  2.14947097E+00
  6    6    6      Li   3   --   2.20268700E+01  2.14283401E+00 -1.20648242E-02  2.14287658E+00
  7    7    7      Li   3   --   2.81945617E+01  2.11665452E+00  7.36288083E-01  2.11661051E+00
  8    8    8      Li   3   --   2.73753914E+01  2.13276501E+00  2.00683447E-01  2.12978401E+00
  9    9    9      Na   11  --   6.61038523E+01  1.00626722E+01  2.45717714E-02  6.17685037E+00
  10   10   10     Na   11  --   6.57076916E+01  1.00506822E+01 -6.87716918E-01  6.16985542E+00
  11   11   11     Na   11  --   6.58986143E+01  1.00917964E+01  1.57608444E-01  6.18043219E+00
  12   12   12     Na   11  --   6.42964636E+01  1.00437244E+01  3.66622546E-02  6.17137351E+00
  13   13   13     Na   11  --   6.38001288E+01  1.05214839E+01  2.80958581E-01  6.17978895E+00
  14   14   14     Na   11  --   6.42683595E+01  1.01489266E+01 -7.80693969E-02  6.18498077E+00
  15   15   15     Na   11  --   6.65037513E+01  1.01554710E+01 -2.48337625E-01  6.16891003E+00
  16   16   16     Na   11  --   6.66147741E+01  1.01827281E+01  3.25817166E-01  6.16976178E+00
  17   17   17     P    15  --   1.78233770E+02  1.59379817E+01 -4.52972619E-01  6.20182846E+00
  18   18   18     P    15  --   1.89352900E+02  1.61738282E+01 -1.30363109E+00  6.06975245E+00
  19   19   19     P    15  --   2.53293220E+02  1.62655255E+01  9.65829905E-02  6.54144647E+00
  20   20   20     P    15  --   2.41785171E+02  1.65234913E+01 -2.03160812E-02  6.64825991E+00
  21   21   21     P    15  --   2.28214739E+02  1.61281757E+01  1.55500548E+00  6.33193380E+00
  22   22   22     P    15  --   1.56011839E+02  1.59349001E+01 -5.06996789E-01  6.00514968E+00
  23   23   23     P    15  --   1.99588981E+02  1.64058006E+01  6.76372914E-01  6.34471664E+00
  24   24   24     P    15  --   1.73960601E+02  1.58619048E+01  2.76050013E-01  6.21292618E+00
  25   25   25     P    15  --   2.53555386E+02  1.64451889E+01 -1.13033987E+00  6.52950282E+00
  26   26   26     P    15  --   1.92634596E+02  1.61660523E+01  2.59264436E+00  6.12351309E+00
  27   27   27     P    15  --   1.86687295E+02  1.62320905E+01  1.09057552E-01  6.11188973E+00
  28   28   28     P    15  --   1.88003255E+02  1.66209770E+01  1.83818506E-01  6.32159404E+00
  29   29   29     Cu   29  --   1.00821038E+02  2.79791037E+01 -2.59602568E-01  1.09407776E+01
  30   30   30     Cu   29  --   9.57764003E+01  3.67089322E+01  2.49083286E+00  1.09562118E+01
  31   31   31     Cu   29  --   1.18749990E+02  2.83190848E+01  2.02090350E-02  1.09848546E+01
  32   32   32     Cu   29  --   1.28419629E+02  2.88166075E+01  4.07535056E-01  1.10881950E+01
  33   33   33     Cu   29  --   1.09487127E+02  2.90146140E+01  4.57944583E-01  1.10212799E+01
  34   34   34     Cu   29  --   1.02069085E+02  3.17162660E+01 -1.32167005E+00  1.09655165E+01
  35   35   35     Cu   29  --   9.78545799E+01  2.80564453E+01  4.25828509E-01  1.09396284E+01
  36   36   36     Cu   29  --   1.08096161E+02  3.52890761E+01 -9.72935287E-01  1.09899722E+01
  37   37   37     Cu   29  --   1.23782154E+02  4.32485051E+01 -1.08294508E+00  1.11818981E+01
  38   38   38     Cu   29  --   1.29810588E+02  2.86387049E+01 -4.15500576E-01  1.13573733E+01
  39   39   39     In   49  --   1.47244255E+02  4.69856024E+01  7.65424138E-02  1.23208443E+01
  40   40   40     In   49  --   2.08487626E+02  4.80414690E+01 -3.87147825E-01  1.33123912E+01
  41   41   41     In   49  --   2.02843404E+02  4.75781712E+01 -1.39290094E-01  1.28739773E+01
  42   42   42     In   49  --   1.78588401E+02  4.77708390E+01  5.48642980E-01  1.28436608E+01
  43   43   43     In   49  --   1.81988432E+02  4.71124365E+01 -7.10996208E-01  1.27232186E+01
  44   44   44     In   49  --   1.57597421E+02  4.71000945E+01 -1.36614345E-01  1.27826732E+01
  45   45   45     In   49  --   1.47295403E+02  6.31118758E+01 -1.02282561E+00  1.23631657E+01
  46   46   46     In   49  --   1.56488241E+02  4.69487905E+01 -6.29650256E-02  1.27933903E+01
  47   47   47     In   49  --   1.76794032E+02  5.66960039E+01 -2.37535579E-01  1.28844874E+01
  48   48   48     In   49  --   1.95064938E+02  4.89045276E+01 -1.25065819E-01  1.27570003E+01
------------------------------------------------------------------------------------------------
  Sum                            6.03396697E+03  1.11106760E+03 -3.14480664E-11  3.80000014E+02
```

critic2 took 6.8 s, reading the grids included, with 16 threads (AMD EPYC).

The error bar is the size of the change in each element's mean. It covers the settings, but neither the functional nor the choice of how to divide space.

| Element | First run (e) | Lighter settings (e) | ± |
| --- | --- | --- | --- |
| Na | +0.824 | +0.825 | 0.001 |
| Li | +0.866 | +0.866 | 0.000 |
| In | +0.234 | +0.235 | 0.000 |
| Cu | -0.044 | -0.043 | 0.002 |
| P | -1.285 | -1.287 | 0.002 |

Hirshfeld's rule divides space otherwise. It shares the density at each point among the atoms in proportion to their free, neutral densities, and usually gives smaller charges. Here it was applied to the smooth valence density of the first run.

```
* Integrated atomic properties
# Integrable properties 1 to 4
# Id   cp   ncp   Name  Z   mult     Volume            Pop             Lap          electrons
  1    1    1      Li   3   --   8.53003502E+01  2.95361430E+00  1.20636735E+00  2.92091725E+00
  2    2    2      Li   3   --   1.03710244E+02  2.92528789E+00  1.06114943E+00  2.90087954E+00
  3    3    3      Li   3   --   7.12325058E+01  2.99813102E+00  1.17022063E+00  2.95962304E+00
  4    4    4      Li   3   --   6.53042925E+01  2.99934574E+00  1.34040426E+00  2.96352997E+00
  5    5    5      Li   3   --   7.19593946E+01  3.00725915E+00  1.27234122E+00  2.96558351E+00
  6    6    6      Li   3   --   6.54814822E+01  2.99320831E+00  1.27117782E+00  2.95115025E+00
  7    7    7      Li   3   --   8.97364965E+01  2.93733939E+00  1.14458368E+00  2.90731558E+00
  8    8    8      Li   3   --   8.67890930E+01  2.96335947E+00  1.18323272E+00  2.93735486E+00
  9    9    9      Na   11  --   1.23564724E+02  1.09331045E+01  5.44669229E-01  6.82253150E+00
  10   10   10     Na   11  --   1.20123438E+02  1.07945294E+01  6.40601311E-01  6.83093846E+00
  11   11   11     Na   11  --   1.26033591E+02  1.08519039E+01  4.04138496E-01  6.82018403E+00
  12   12   12     Na   11  --   1.12656038E+02  1.08313884E+01  8.48734756E-01  6.84051559E+00
  13   13   13     Na   11  --   1.17063700E+02  1.11386917E+01  6.11473210E-01  6.83236033E+00
  14   14   14     Na   11  --   1.15748992E+02  1.07771782E+01  6.50240178E-01  6.83673425E+00
  15   15   15     Na   11  --   1.22298540E+02  1.08441648E+01  6.50978823E-01  6.83075047E+00
  16   16   16     Na   11  --   1.20356266E+02  1.10936969E+01  6.34500789E-01  6.84939856E+00
  17   17   17     P    15  --   1.28266127E+02  1.67639516E+01  3.31264255E-01  5.27194913E+00
  18   18   18     P    15  --   1.34777994E+02  1.52246845E+01  6.14069123E-01  5.28862519E+00
  19   19   19     P    15  --   1.56921140E+02  1.53090704E+01 -6.72772436E-01  5.32442054E+00
  20   20   20     P    15  --   1.49391988E+02  1.60063075E+01 -5.00258516E-01  5.35550577E+00
  21   21   21     P    15  --   1.50786873E+02  1.55264573E+01 -5.13648403E-01  5.26409589E+00
  22   22   22     P    15  --   1.21065422E+02  1.54310687E+01  8.94123426E-01  5.26716778E+00
  23   23   23     P    15  --   1.33166154E+02  1.53359619E+01  2.73743569E-01  5.31111247E+00
  24   24   24     P    15  --   1.25695352E+02  1.55680583E+01  3.70083891E-01  5.27380527E+00
  25   25   25     P    15  --   1.56562885E+02  1.63204030E+01 -7.09045204E-01  5.30335470E+00
  26   26   26     P    15  --   1.35556948E+02  1.54733647E+01  2.98496888E-01  5.26165676E+00
  27   27   27     P    15  --   1.35113394E+02  1.50874605E+01  2.12805526E-01  5.24755384E+00
  28   28   28     P    15  --   1.31102125E+02  1.54309109E+01  3.02734768E-01  5.31947292E+00
  29   29   29     Cu   29  --   9.89443413E+01  2.86282150E+01 -1.10441234E+00  1.09184421E+01
  30   30   30     Cu   29  --   9.37740294E+01  3.56657479E+01 -1.01922463E+00  1.09376667E+01
  31   31   31     Cu   29  --   1.09160515E+02  3.72807979E+01 -1.84005561E+00  1.08865408E+01
  32   32   32     Cu   29  --   1.09667686E+02  3.11462303E+01 -1.85991041E+00  1.09101295E+01
  33   33   33     Cu   29  --   1.02204692E+02  2.80726420E+01 -1.18441633E+00  1.09321142E+01
  34   34   34     Cu   29  --   9.67909510E+01  2.80398427E+01 -1.60544851E+00  1.08809492E+01
  35   35   35     Cu   29  --   9.40866288E+01  3.17901774E+01 -1.58818989E+00  1.08868057E+01
  36   36   36     Cu   29  --   1.00895665E+02  2.82178941E+01 -1.62411534E+00  1.08924725E+01
  37   37   37     Cu   29  --   1.07427578E+02  2.88976680E+01 -1.55135182E+00  1.09279965E+01
  38   38   38     Cu   29  --   1.07864490E+02  3.02087817E+01 -1.47127296E+00  1.09716193E+01
  39   39   39     In   49  --   1.68473020E+02  4.74337694E+01 -3.77025790E-01  1.27944925E+01
  40   40   40     In   49  --   1.82811132E+02  5.40975659E+01 -1.84835735E-01  1.30223569E+01
  41   41   41     In   49  --   1.95094400E+02  8.43807522E+01 -1.56951810E-01  1.29340121E+01
  42   42   42     In   49  --   1.80361323E+02  5.08220369E+01 -4.43387339E-02  1.29378576E+01
  43   43   43     In   49  --   1.82487433E+02  5.26425446E+01 -2.61241214E-01  1.29042615E+01
  44   44   44     In   49  --   1.63009101E+02  8.04933284E+01  2.26636022E-01  1.29526778E+01
  45   45   45     In   49  --   1.65569486E+02  4.83531154E+01 -4.86169299E-01  1.28002816E+01
  46   46   46     In   49  --   1.61097186E+02  4.74524427E+01  3.06235593E-01  1.29818199E+01
  47   47   47     In   49  --   1.72589626E+02  4.73425138E+01  1.54954888E-01  1.29716052E+01
  48   48   48     In   49  --   1.85892132E+02  4.72776086E+01  1.34723128E-01  1.28974116E+01
------------------------------------------------------------------------------------------------
  Sum                            6.03396697E+03  1.16676358E+03  1.05899425E-09  3.80000001E+02
```

critic2 took 53.9 s, reading the grids included, with 16 threads (AMD EPYC).

| Element | Valence | Mean N | Hirshfeld charge (e) | Bader charge (e) |
| --- | --- | --- | --- | --- |
| Na | 7 | 6.833 | +0.167 | +0.824 |
| Li | 3 | 2.938 | +0.062 | +0.866 |
| In | 13 | 12.920 | +0.080 | +0.234 |
| Cu | 11 | 10.914 | +0.086 | -0.044 |
| P | 5 | 5.291 | -0.291 | -1.285 |

The nominal charges are oxidation states that were assumed with the composition, and not calculated, so they need not be this structure's. Against them the mean Bader charges are Na +0.82 for +1 (82%), Li +0.87 for +1 (87%), In +0.23 for +1 (23%), Cu -0.04 for +1 (the opposite sign) and P -1.28 for -3 (43%).

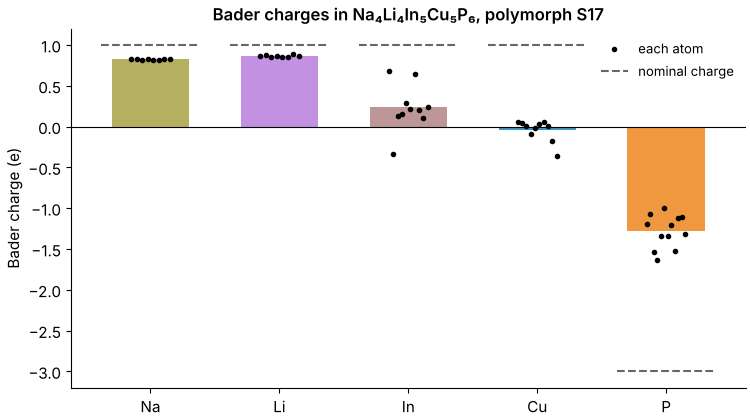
The Bader charge of each atom (dots) and each element's mean (bars), with the assumed nominal charges (dashed).

Neighbours are pairs with no third atom in the sphere that they span, and within 1.2 times either atom's nearest distance, with each distance scaled by the two covalent radii. A contact with under a fifth of the density of the densest one between the same elements is left out, as is one whose line dips twice. Along each pair's straight line the density of all electrons was interpolated, and its least value found. That lies close to the bond critical point of an unbent bond. It is low where closed shells touch, and higher where electrons are shared. Its place divides the distance into two radii.

| Pair | Distance (Å) | In the cell | Least density (e/Å³) | First radius (Å) | Second radius (Å) |
| --- | --- | --- | --- | --- | --- |
| Cu10–P12 | 2.231 | 1 | 0.588 | 1.07 | 1.16 |
| Cu5–P2 | 2.235 | 2 | 0.581 | 1.07 | 1.16 |
| Cu9–P10 | 2.245 | 2 | 0.573 | 1.08 | 1.17 |
| Cu4–P6 | 2.279 | 1 | 0.542 | 1.07 | 1.21 |
| Cu4–P7 | 2.280 | 2 | 0.537 | 1.07 | 1.21 |
| Cu1–P6 | 2.281 | 2 | 0.535 | 1.07 | 1.21 |
| Cu6–P1 | 2.292 | 1 | 0.515 | 1.10 | 1.19 |
| Cu3–P4 | 2.294 | 1 | 0.521 | 1.08 | 1.22 |
| Cu8–P7 | 2.304 | 1 | 0.517 | 1.08 | 1.22 |
| Cu7–P8 | 2.306 | 1 | 0.503 | 1.08 | 1.22 |
| Cu3–P11 | 2.313 | 2 | 0.500 | 1.09 | 1.23 |
| Cu8–P8 | 2.314 | 2 | 0.496 | 1.09 | 1.23 |
| Cu6–P12 | 2.342 | 2 | 0.481 | 1.10 | 1.24 |
| Cu2–P6 | 2.360 | 1 | 0.455 | 1.11 | 1.25 |
| Cu7–P1 | 2.370 | 2 | 0.452 | 1.11 | 1.26 |
| Cu2–P2 | 2.382 | 1 | 0.436 | 1.12 | 1.26 |
| In7–P9 | 2.550 | 2 | 0.434 | 1.25 | 1.30 |
| In1–P3 | 2.563 | 2 | 0.425 | 1.26 | 1.31 |
| In1–P2 | 2.580 | 1 | 0.419 | 1.26 | 1.32 |
| In7–P10 | 2.594 | 1 | 0.405 | 1.25 | 1.35 |
| In5–P5 | 2.603 | 2 | 0.399 | 1.25 | 1.35 |
| In6–P1 | 2.608 | 1 | 0.396 | 1.28 | 1.33 |
| In8–P11 | 2.610 | 1 | 0.392 | 1.25 | 1.36 |
| In4–P5 | 2.632 | 1 | 0.374 | 1.26 | 1.37 |
| In7–P8 | 2.668 | 1 | 0.367 | 1.28 | 1.39 |
| In3–P6 | 2.677 | 1 | 0.349 | 1.28 | 1.39 |
| In1–P4 | 2.684 | 1 | 0.350 | 1.29 | 1.40 |
| In9–P10 | 2.727 | 1 | 0.305 | 1.31 | 1.42 |
| In10–P11 | 2.895 | 2 | 0.239 | 1.36 | 1.53 |
| In8–Cu10 | 2.596 | 2 | 0.318 | 1.35 | 1.25 |
| In6–Cu5 | 2.639 | 1 | 0.291 | 1.37 | 1.27 |
| In10–Cu10 | 2.674 | 1 | 0.293 | 1.39 | 1.28 |
| In9–Cu9 | 2.695 | 2 | 0.273 | 1.37 | 1.32 |
| In6–Cu1 | 2.711 | 1 | 0.261 | 1.44 | 1.27 |
| In8–Cu9 | 2.792 | 1 | 0.234 | 1.45 | 1.34 |
| In10–Cu3 | 2.808 | 1 | 0.215 | 1.43 | 1.38 |
| In6–Cu2 | 2.823 | 2 | 0.228 | 1.47 | 1.36 |
| In9–Cu10 | 2.924 | 1 | 0.201 | 1.52 | 1.40 |
| Cu2–Cu5 | 2.466 | 2 | 0.320 | 1.23 | 1.23 |
| Cu1–Cu2 | 2.477 | 2 | 0.312 | 1.24 | 1.24 |
| Cu6–Cu7 | 2.697 | 2 | 0.223 | 1.38 | 1.32 |
| Cu1–Cu5 | 2.913 | 1 | 0.177 | 1.46 | 1.46 |
| Cu6–Cu8 | 3.021 | 1 | 0.114 | 1.51 | 1.51 |
| In10–In3 | 2.867 | 1 | 0.282 | 1.43 | 1.43 |
| In2–In5 | 2.870 | 1 | 0.281 | 1.44 | 1.44 |
| In5–In9 | 2.875 | 1 | 0.286 | 1.44 | 1.44 |
| In3–In4 | 2.898 | 2 | 0.256 | 1.45 | 1.45 |
| In2–In6 | 2.981 | 2 | 0.226 | 1.52 | 1.46 |
| In8–In9 | 3.013 | 2 | 0.215 | 1.51 | 1.51 |
| In2–In4 | 3.015 | 2 | 0.213 | 1.51 | 1.51 |
| In10–In8 | 3.124 | 2 | 0.175 | 1.56 | 1.56 |
| Li6–P1 | 2.402 | 1 | 0.146 | 0.79 | 1.61 |
| Li5–P12 | 2.446 | 1 | 0.141 | 0.81 | 1.64 |
| Li4–P12 | 2.490 | 1 | 0.129 | 0.82 | 1.67 |
| Li3–P11 | 2.494 | 1 | 0.124 | 0.82 | 1.67 |
| Li3–P4 | 2.516 | 2 | 0.129 | 0.83 | 1.69 |
| Li4–P7 | 2.533 | 2 | 0.118 | 0.84 | 1.70 |
| Li1–P6 | 2.542 | 2 | 0.116 | 0.84 | 1.70 |
| Li2–P4 | 2.567 | 2 | 0.113 | 0.82 | 1.75 |
| Li1–P7 | 2.583 | 1 | 0.113 | 0.83 | 1.76 |
| Li6–P8 | 2.592 | 2 | 0.111 | 0.83 | 1.76 |
| Li6–P9 | 2.606 | 1 | 0.114 | 0.83 | 1.77 |
| Li3–P3 | 2.619 | 1 | 0.110 | 0.84 | 1.78 |
| Li5–P1 | 2.625 | 2 | 0.108 | 0.84 | 1.78 |
| Li7–P9 | 2.635 | 1 | 0.109 | 0.84 | 1.79 |
| Li8–P12 | 2.647 | 2 | 0.101 | 0.85 | 1.80 |
| Li7–P5 | 2.693 | 1 | 0.084 | 0.86 | 1.83 |
| Li8–P7 | 2.733 | 1 | 0.086 | 0.87 | 1.86 |
| Li2–P5 | 2.745 | 1 | 0.078 | 0.88 | 1.87 |
| Li4–P8 | 2.804 | 1 | 0.079 | 0.90 | 1.91 |
| Li5–Cu7 | 2.409 | 1 | 0.116 | 0.84 | 1.57 |
| Li1–Cu4 | 2.559 | 2 | 0.102 | 0.87 | 1.69 |
| Li8–Cu6 | 2.580 | 1 | 0.095 | 0.88 | 1.70 |
| Li4–Cu4 | 2.588 | 1 | 0.101 | 0.88 | 1.71 |
| Li6–Cu8 | 2.598 | 1 | 0.094 | 0.88 | 1.71 |
| Li4–Cu8 | 2.604 | 2 | 0.091 | 0.89 | 1.72 |
| Li7–Cu9 | 2.636 | 1 | 0.071 | 0.90 | 1.74 |
| Li6–Cu7 | 2.659 | 2 | 0.094 | 0.88 | 1.78 |
| Li3–Cu3 | 2.664 | 2 | 0.096 | 0.88 | 1.78 |
| Li1–Cu1 | 2.681 | 1 | 0.091 | 0.88 | 1.80 |
| Li5–Cu6 | 2.703 | 2 | 0.094 | 0.89 | 1.81 |
| Li8–Cu10 | 2.723 | 2 | 0.075 | 0.90 | 1.82 |
| Li4–Cu7 | 2.742 | 1 | 0.070 | 0.93 | 1.81 |
| Li4–Cu6 | 2.949 | 2 | 0.074 | 0.94 | 2.01 |
| Li2–Cu3 | 2.970 | 2 | 0.064 | 0.95 | 2.02 |
| Na2–P2 | 2.828 | 1 | 0.103 | 1.13 | 1.70 |
| Na6–P8 | 2.874 | 1 | 0.097 | 1.15 | 1.72 |
| Na7–P10 | 2.891 | 1 | 0.091 | 1.16 | 1.73 |
| Na3–P4 | 2.895 | 1 | 0.098 | 1.13 | 1.77 |
| Na3–P5 | 2.904 | 2 | 0.087 | 1.16 | 1.74 |
| Na5–P3 | 2.929 | 1 | 0.090 | 1.14 | 1.79 |
| Na8–P12 | 2.940 | 2 | 0.087 | 1.15 | 1.79 |
| Na5–P10 | 2.950 | 2 | 0.082 | 1.15 | 1.80 |
| Na1–P2 | 2.985 | 2 | 0.079 | 1.16 | 1.82 |
| Na2–P1 | 2.990 | 2 | 0.079 | 1.17 | 1.82 |
| Na6–P3 | 2.999 | 2 | 0.078 | 1.17 | 1.83 |
| Na1–P4 | 3.012 | 2 | 0.078 | 1.17 | 1.84 |
| Na4–P7 | 3.016 | 1 | 0.081 | 1.18 | 1.84 |
| Na3–P9 | 3.026 | 2 | 0.072 | 1.18 | 1.85 |
| Na5–P8 | 3.044 | 2 | 0.075 | 1.19 | 1.86 |
| Na1–P9 | 3.057 | 1 | 0.071 | 1.19 | 1.86 |
| Na6–P7 | 3.091 | 2 | 0.073 | 1.21 | 1.89 |
| Na7–P11 | 3.116 | 2 | 0.066 | 1.22 | 1.90 |
| Na4–P3 | 3.117 | 1 | 0.070 | 1.18 | 1.93 |
| Na7–P3 | 3.158 | 2 | 0.061 | 1.20 | 1.96 |
| Na2–P9 | 3.250 | 2 | 0.051 | 1.24 | 2.02 |
| Li5–In2 | 2.772 | 1 | 0.091 | 0.89 | 1.88 |
| Li6–In7 | 2.866 | 2 | 0.077 | 0.92 | 1.95 |
| Li3–In1 | 2.907 | 2 | 0.077 | 0.93 | 1.98 |
| Li5–In6 | 3.020 | 2 | 0.068 | 0.94 | 2.08 |
| Li7–In7 | 3.169 | 2 | 0.057 | 0.98 | 2.19 |
| Li1–In3 | 3.239 | 2 | 0.050 | 1.00 | 2.23 |
| Li2–In4 | 3.341 | 1 | 0.039 | 1.04 | 2.31 |
| Na4–Cu5 | 2.768 | 1 | 0.081 | 1.16 | 1.61 |
| Na7–Cu3 | 2.882 | 1 | 0.072 | 1.21 | 1.67 |
| Na6–Cu4 | 2.892 | 1 | 0.075 | 1.19 | 1.71 |
| Na4–Cu1 | 2.912 | 1 | 0.066 | 1.22 | 1.69 |
| Na8–Cu6 | 2.941 | 1 | 0.072 | 1.21 | 1.74 |
| Na2–Cu7 | 2.954 | 1 | 0.070 | 1.21 | 1.74 |
| Na5–Cu8 | 2.981 | 1 | 0.069 | 1.22 | 1.76 |
| Na5–Cu9 | 3.057 | 1 | 0.066 | 1.22 | 1.83 |
| Na6–Cu8 | 3.089 | 2 | 0.062 | 1.24 | 1.85 |
| Na1–Cu5 | 3.092 | 1 | 0.064 | 1.24 | 1.86 |
| Na4–Cu4 | 3.153 | 2 | 0.056 | 1.26 | 1.89 |
| Na8–Cu10 | 3.256 | 2 | 0.053 | 1.27 | 1.99 |
| Na2–Cu5 | 3.307 | 2 | 0.051 | 1.29 | 2.02 |
| Na4–Cu2 | 3.328 | 2 | 0.051 | 1.30 | 2.03 |
| Na7–Cu9 | 3.361 | 2 | 0.046 | 1.31 | 2.05 |
| Li2–Li3 | 2.708 | 1 | 0.062 | 1.03 | 1.68 |
| Li4–Li8 | 2.896 | 2 | 0.056 | 1.82 | 1.07 |
| Na1–In1 | 3.328 | 2 | 0.047 | 1.30 | 2.03 |
| Na8–In9 | 3.354 | 2 | 0.044 | 1.27 | 2.08 |
| Na5–In7 | 3.397 | 2 | 0.044 | 1.29 | 2.11 |
| Na7–In1 | 3.412 | 1 | 0.043 | 1.30 | 2.12 |
| Na6–In1 | 3.437 | 1 | 0.048 | 1.31 | 2.13 |
| Na2–In7 | 3.459 | 1 | 0.038 | 1.31 | 2.14 |
| Na8–In8 | 3.510 | 1 | 0.041 | 1.30 | 2.21 |
| Na8–In5 | 3.514 | 2 | 0.038 | 1.34 | 2.18 |
| Na3–In7 | 3.529 | 1 | 0.044 | 1.31 | 2.22 |
| Na3–In5 | 3.564 | 1 | 0.048 | 1.32 | 2.25 |
| Na4–In1 | 3.565 | 2 | 0.039 | 1.35 | 2.21 |
| Na8–In2 | 3.626 | 2 | 0.035 | 1.34 | 2.28 |
| Na7–Li3 | 3.150 | 2 | 0.038 | 1.42 | 1.73 |
| Na2–Li6 | 3.167 | 2 | 0.041 | 1.39 | 1.77 |
| Na6–Li4 | 3.226 | 1 | 0.043 | 1.39 | 1.84 |
| Na3–Li7 | 3.265 | 2 | 0.036 | 1.44 | 1.83 |
| Na1–Li3 | 3.275 | 1 | 0.043 | 1.38 | 1.90 |
| Na8–Li5 | 3.294 | 2 | 0.042 | 1.38 | 1.91 |
| Na3–Li2 | 3.308 | 2 | 0.040 | 1.46 | 1.85 |
| Na4–Li1 | 3.384 | 1 | 0.040 | 1.39 | 2.00 |
| Na5–Li6 | 3.423 | 1 | 0.041 | 1.40 | 2.02 |
| Na1–Li2 | 3.486 | 1 | 0.043 | 1.39 | 2.09 |
| Na4–Na6 | 3.261 | 2 | 0.027 | 1.63 | 1.63 |
| Na5–Na6 | 3.275 | 2 | 0.029 | 1.64 | 1.64 |
| Na1–Na3 | 3.341 | 2 | 0.026 | 1.64 | 1.70 |
| Na5–Na7 | 3.544 | 2 | 0.029 | 1.95 | 1.59 |
| Na1–Na2 | 3.564 | 2 | 0.029 | 1.60 | 1.96 |

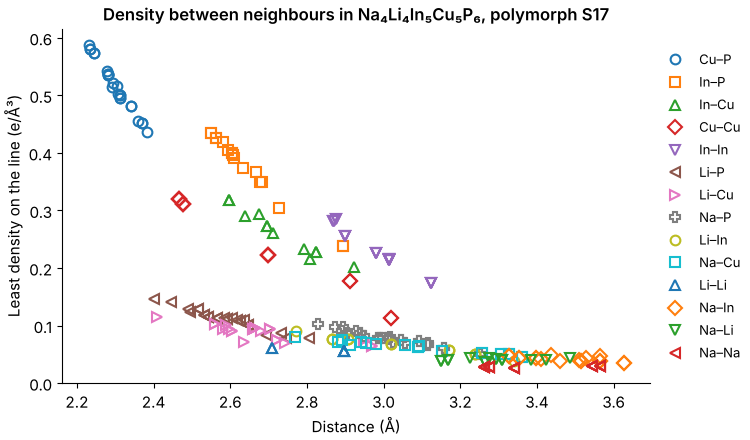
The least electron density on the straight line between each pair of neighbours, against their distance.

This is the density in e/Å³ along the densest contact of each pair of elements, against the share of the way from the first atom to the second.

| Share | Cu–P, 2.23 Å | In–P, 2.55 Å | In–Cu, 2.60 Å | Cu–Cu, 2.47 Å | In–In, 2.88 Å | Li–P, 2.40 Å | Li–Cu, 2.41 Å | Na–P, 2.83 Å | Li–In, 2.77 Å | Na–Cu, 2.77 Å | Li–Li, 2.71 Å | Na–In, 3.44 Å | Na–Li, 3.28 Å | Na–Na, 3.54 Å |
| --- | --- | --- | --- | --- | --- | --- | --- | --- | --- | --- | --- | --- | --- | --- |
| 0.15 | 30.1 | 22 | 21.3 | 23.2 | 17.9 | 2.09 | 2.06 | 6.37 | 1.24 | 6.83 | 1.33 | 3.11 | 3.76 | 2.73 |
| 0.20 | 12.5 | 11.6 | 10.8 | 8.45 | 7.47 | 0.691 | 0.677 | 2.09 | 0.365 | 2.3 | 0.389 | 0.813 | 1.04 | 0.685 |
| 0.25 | 4.86 | 4.81 | 4.43 | 3.06 | 2.73 | 0.272 | 0.259 | 0.702 | 0.14 | 0.785 | 0.138 | 0.232 | 0.304 | 0.189 |
| 0.30 | 2.06 | 1.99 | 1.83 | 1.28 | 1.1 | 0.158 | 0.138 | 0.262 | 0.0936 | 0.289 | 0.0757 | 0.0843 | 0.106 | 0.0665 |
| 0.35 | 1.06 | 0.945 | 0.868 | 0.662 | 0.562 | 0.148 | 0.116 | 0.129 | 0.0957 | 0.129 | 0.0629 | 0.051 | 0.0544 | 0.0375 |
| 0.40 | 0.71 | 0.574 | 0.509 | 0.43 | 0.371 | 0.177 | 0.127 | 0.103 | 0.114 | 0.0844 | 0.0619 | 0.0492 | 0.0439 | 0.0311 |
| 0.45 | 0.602 | 0.454 | 0.37 | 0.34 | 0.302 | 0.228 | 0.155 | 0.12 | 0.142 | 0.0842 | 0.0631 | 0.0579 | 0.0441 | 0.0298 |
| 0.50 | 0.594 | 0.435 | 0.322 | 0.32 | 0.286 | 0.297 | 0.199 | 0.162 | 0.184 | 0.107 | 0.0641 | 0.0739 | 0.0472 | 0.0296 |
| 0.55 | 0.645 | 0.472 | 0.325 | 0.344 | 0.306 | 0.389 | 0.27 | 0.227 | 0.25 | 0.15 | 0.0643 | 0.0995 | 0.0507 | 0.0294 |
| 0.60 | 0.72 | 0.544 | 0.385 | 0.436 | 0.379 | 0.503 | 0.412 | 0.32 | 0.371 | 0.227 | 0.0641 | 0.143 | 0.0531 | 0.0303 |
| 0.65 | 0.804 | 0.639 | 0.56 | 0.666 | 0.571 | 0.628 | 0.706 | 0.445 | 0.638 | 0.388 | 0.0661 | 0.23 | 0.0548 | 0.0364 |
| 0.70 | 0.908 | 0.742 | 1.03 | 1.27 | 1.11 | 0.758 | 1.43 | 0.592 | 1.32 | 0.762 | 0.0797 | 0.444 | 0.0578 | 0.0654 |
| 0.75 | 1.22 | 0.891 | 2.41 | 3.04 | 2.72 | 0.973 | 3.43 | 0.749 | 3.27 | 1.8 | 0.142 | 1.1 | 0.0735 | 0.189 |
| 0.80 | 2.96 | 1.59 | 6.8 | 8.38 | 7.46 | 2.04 | 9.26 | 1.1 | 8.59 | 5.18 | 0.395 | 3.4 | 0.162 | 0.686 |
| 0.85 | 11.8 | 6.33 | 20 | 23.1 | 17.9 | 8.38 | 24.6 | 3.74 | 19.1 | 16.3 | 1.34 | 11.1 | 0.613 | 2.73 |

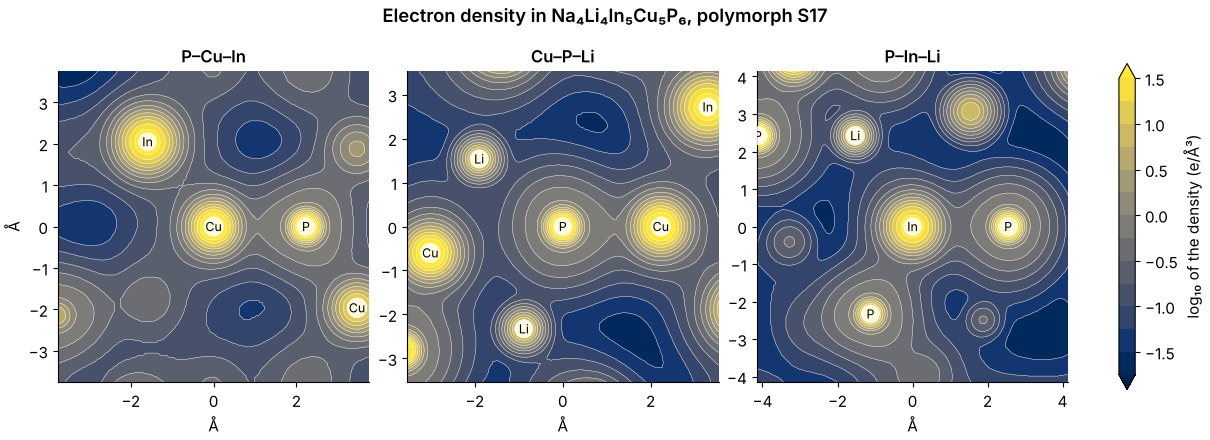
The density of all electrons in planes through P–Cu–In, Cu–P–Li and P–In–Li, with contours a quarter of a decade apart. Atoms within 0.35 Å of a plane are labelled.

The electron localisation function, ELF, is near 1 where electrons pair, 0.5 in a uniform gas, and near 0 between closed shells. It was found from the smooth valence orbitals on a grid of 24×90×96 points, so it is only qualitative near a nucleus, and means nothing inside the cores. These are its values along the same lines.

| Share | Cu–P | In–P | In–Cu | Cu–Cu | In–In | Li–P | Li–Cu | Na–P | Li–In | Na–Cu | Li–Li | Na–In | Na–Li | Na–Na |
| --- | --- | --- | --- | --- | --- | --- | --- | --- | --- | --- | --- | --- | --- | --- |
| 0.25 | 0.12 | 0.13 | 0.15 | 0.17 | 0.20 | 0.07 | 0.15 | 0.30 | 0.03 | 0.33 | 0.03 | 0.15 | 0.20 | 0.13 |
| 0.30 | 0.19 | 0.21 | 0.24 | 0.21 | 0.26 | 0.01 | 0.01 | 0.13 | 0.02 | 0.16 | 0.02 | 0.02 | 0.04 | 0.02 |
| 0.35 | 0.21 | 0.24 | 0.27 | 0.19 | 0.25 | 0.09 | 0.04 | 0.02 | 0.14 | 0.03 | 0.03 | 0.02 | 0.01 | 0.01 |
| 0.40 | 0.24 | 0.23 | 0.25 | 0.19 | 0.28 | 0.31 | 0.11 | 0.05 | 0.40 | 0.02 | 0.06 | 0.04 | 0.03 | 0.03 |
| 0.45 | 0.36 | 0.31 | 0.26 | 0.23 | 0.42 | 0.61 | 0.20 | 0.23 | 0.54 | 0.06 | 0.09 | 0.10 | 0.06 | 0.05 |
| 0.50 | 0.59 | 0.52 | 0.32 | 0.27 | 0.51 | 0.76 | 0.24 | 0.57 | 0.49 | 0.14 | 0.09 | 0.16 | 0.09 | 0.06 |
| 0.55 | 0.76 | 0.71 | 0.30 | 0.25 | 0.44 | 0.81 | 0.22 | 0.74 | 0.38 | 0.20 | 0.08 | 0.20 | 0.10 | 0.05 |
| 0.60 | 0.83 | 0.80 | 0.23 | 0.20 | 0.31 | 0.83 | 0.20 | 0.81 | 0.29 | 0.21 | 0.05 | 0.22 | 0.09 | 0.03 |
| 0.65 | 0.84 | 0.82 | 0.20 | 0.20 | 0.27 | 0.83 | 0.22 | 0.83 | 0.29 | 0.21 | 0.03 | 0.20 | 0.07 | 0.01 |
| 0.70 | 0.80 | 0.80 | 0.22 | 0.21 | 0.27 | 0.79 | 0.22 | 0.83 | 0.28 | 0.24 | 0.01 | 0.23 | 0.03 | 0.02 |
| 0.75 | 0.67 | 0.70 | 0.19 | 0.16 | 0.20 | 0.67 | 0.16 | 0.78 | 0.19 | 0.23 | 0.03 | 0.27 | 0.02 | 0.13 |

| Pair | Mean ELF where the density is least |
| --- | --- |
| Cu–P | 0.43 |
| In–P | 0.42 |
| In–Cu | 0.30 |
| Cu–Cu | 0.23 |
| In–In | 0.41 |
| Li–P | 0.04 |
| Li–Cu | 0.04 |
| Na–P | 0.03 |
| Li–In | 0.03 |
| Na–Cu | 0.03 |
| Li–Li | 0.05 |
| Na–In | 0.02 |
| Na–Li | 0.04 |
| Na–Na | 0.04 |

Its maxima above 0.6 that lie over 0.45 Å from every nucleus mark bonding pairs, lone pairs, or the closed outer shell of an anion or a cation. One this close to a heavy atom can lie inside its core. In a void with almost no density the function is unreliable. Those over 0.5 Å beyond the nearest atom's covalent radius aren't listed. This is the highest beside each site.

| Nearest site | ELF | Fractional position | Distance (Å) | Next nearest | Its distance (Å) |
| --- | --- | --- | --- | --- | --- |
| P5 | 0.92 | 0.500 0.100 0.562 | 1.01 | Li2 | 2.03 |
| P9 | 0.90 | 0.500 0.033 0.344 | 0.95 | Na1 | 2.12 |
| P2 | 0.90 | 0.000 0.167 0.250 | 1.04 | Na2 | 2.12 |
| P3 | 0.90 | 0.500 0.511 0.281 | 0.96 | Na6 | 2.38 |
| P1 | 0.90 | 0.500 0.944 0.146 | 0.95 | Li6 | 1.78 |
| P4 | 0.89 | 0.917 0.211 0.458 | 0.96 | Na3 | 2.06 |
| P10 | 0.89 | 0.000 0.689 0.427 | 0.96 | Na7 | 2.28 |
| P12 | 0.88 | 0.000 0.822 0.896 | 1.00 | Li5 | 1.78 |
| P8 | 0.87 | 0.042 0.689 0.240 | 0.96 | Na6 | 2.11 |
| P11 | 0.87 | 0.500 0.478 0.542 | 1.01 | Li3 | 1.82 |
| P6 | 0.86 | 0.000 0.389 0.990 | 0.84 | Cu4 | 1.44 |
| P7 | 0.84 | 0.500 0.611 0.073 | 0.82 | Cu8 | 1.55 |

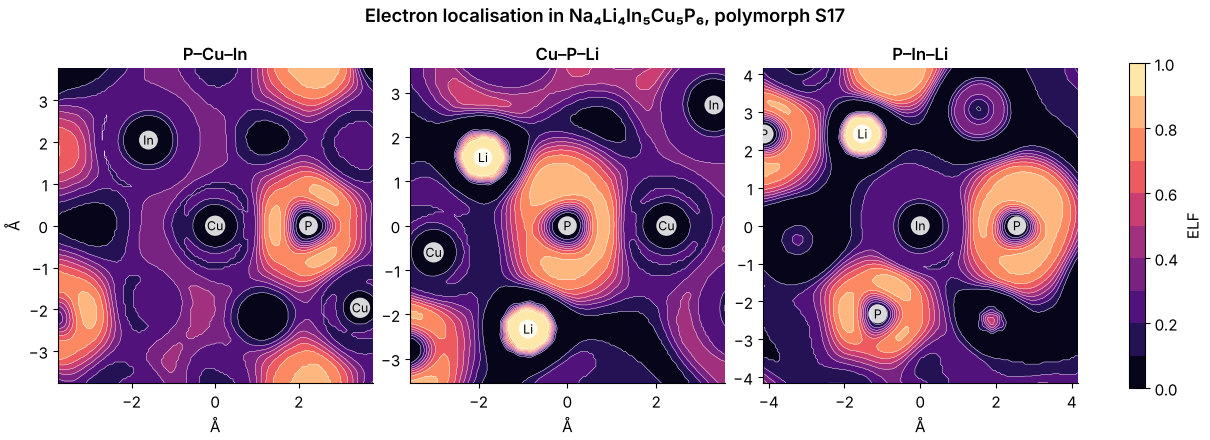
The electron localisation function of the valence electrons in planes through P–Cu–In, Cu–P–Li and P–In–Li. Atoms within 0.35 Å of a plane are labelled, and values inside their cores mean nothing. Any specks or ragged edges where the density is low are numerical noise.

VASP averages an electron's electrostatic energy in the smooth density over a small sphere round each nucleus. Between atoms of one element, a lower energy tends to bind the core electrons more tightly. It isn't a core level, which also feels exchange and correlation, and the true shape of the atom's own shells inside its sphere. So calculated core levels can split by more or less. These are VASP's values in eV, with the atoms in order of atomic number.

```
 average (electrostatic) potential at core
       1 -42.0830       2 -42.1609       3 -41.2630       4 -41.1812       5 -41.5415
       6 -41.5448       7 -42.8074       8 -41.7462       9 -50.3121      10 -50.2489
      11 -50.3899      12 -50.3712      13 -50.4493      14 -50.2720      15 -50.4517
      16 -50.5239      17-133.1743      18-133.1081      19-132.7522      20-132.5859
      21-133.2522      22-133.4182      23-132.8055      24-133.2135      25-132.9877
      26-133.4986      27-133.3654      28-132.8280      29 -60.8683      30 -60.8271
      31 -60.9236      32 -60.7592      33 -60.8971      34 -60.7262      35 -60.8071
      36 -60.6797      37 -61.3281      38 -60.9349      39 -79.9502      40 -79.9084
      41 -79.9287      42 -80.0443      43 -80.0207      44 -79.8907      45 -80.1837
      46 -79.8323      47 -79.9974      48 -79.9160
```

| Site | Energy at the core (eV) | Below the element's mean (eV) | Madelung potential of the Bader charges (V) | Of the nominal charges (V) |
| --- | --- | --- | --- | --- |
| Na1 | -50.312 | -0.07 | -6.81 | -29.01 |
| Na2 | -50.249 | -0.13 | -6.55 | -20.58 |
| Na3 | -50.390 | +0.01 | -6.89 | -25.17 |
| Na4 | -50.371 | -0.01 | -7.07 | -15.17 |
| Na5 | -50.449 | +0.07 | -6.96 | -27.89 |
| Na6 | -50.272 | -0.11 | -7.06 | -24.49 |
| Na7 | -50.452 | +0.07 | -7.52 | -20.32 |
| Na8 | -50.524 | +0.15 | -3.35 | +16.16 |
| Li1 | -42.083 | +0.29 | -6.92 | +0.19 |
| Li2 | -42.161 | +0.37 | -8.86 | -17.80 |
| Li3 | -41.263 | -0.53 | -9.65 | -28.44 |
| Li4 | -41.181 | -0.61 | -8.80 | -12.29 |
| Li5 | -41.541 | -0.25 | -6.86 | +3.39 |
| Li6 | -41.545 | -0.25 | -8.62 | -27.23 |
| Li7 | -42.807 | +1.02 | -6.87 | -16.03 |
| Li8 | -41.746 | -0.04 | -5.98 | +4.32 |
| In1 | -79.950 | -0.02 | -7.85 | -32.67 |
| In2 | -79.908 | -0.06 | +4.04 | +21.24 |
| In3 | -79.929 | -0.04 | -0.39 | +10.72 |
| In4 | -80.044 | +0.08 | -2.09 | +11.82 |
| In5 | -80.021 | +0.05 | -2.12 | +4.90 |
| In6 | -79.891 | -0.08 | -1.73 | +10.79 |
| In7 | -80.184 | +0.22 | -6.25 | -31.08 |
| In8 | -79.832 | -0.13 | -1.95 | +10.87 |
| In9 | -79.997 | +0.03 | +0.45 | +10.29 |
| In10 | -79.916 | -0.05 | -1.70 | +7.93 |
| Cu1 | -60.868 | -0.01 | -2.65 | +4.17 |
| Cu2 | -60.827 | -0.05 | -2.95 | +0.38 |
| Cu3 | -60.924 | +0.05 | -3.62 | -18.37 |
| Cu4 | -60.759 | -0.12 | -0.84 | -12.97 |
| Cu5 | -60.897 | +0.02 | -2.40 | -13.31 |
| Cu6 | -60.726 | -0.15 | -1.74 | -6.25 |
| Cu7 | -60.807 | -0.07 | -2.52 | -17.49 |
| Cu8 | -60.680 | -0.20 | -2.67 | -24.17 |
| Cu9 | -61.328 | +0.45 | -0.54 | -10.96 |
| Cu10 | -60.935 | +0.06 | +4.03 | +14.17 |
| P1 | -133.174 | +0.09 | +10.11 | +25.18 |
| P2 | -133.108 | +0.03 | +7.68 | +14.04 |
| P3 | -132.752 | -0.33 | +12.36 | +3.96 |
| P4 | -132.586 | -0.50 | +13.49 | +8.65 |
| P5 | -133.252 | +0.17 | +10.46 | +24.20 |
| P6 | -133.418 | +0.34 | +7.54 | +35.91 |
| P7 | -132.805 | -0.28 | +11.20 | +22.57 |
| P8 | -133.214 | +0.13 | +9.79 | +10.09 |
| P9 | -132.988 | -0.09 | +13.33 | +4.64 |
| P10 | -133.499 | +0.42 | +8.40 | +15.95 |
| P11 | -133.365 | +0.28 | +7.30 | +24.62 |
| P12 | -132.828 | -0.25 | +12.17 | +39.28 |

The Madelung potentials are Ewald sums over point charges at the other nuclei. A higher one binds electrons more tightly, but it leaves out the atom's own charge and the shapes of its neighbours, so it need not follow small shifts. Their energy, E = ½ Σ qV, is -2.87 eV per atom with the Bader charges and -10.29 with the nominal ones.

## Thermal expansion and heat capacity of polymorph S17

The phonons here are calculated in the learned interatomic potential that was used for the structure search.

A harmonic crystal doesn't expand. A real one does because its frequencies change with strain, so that straining it can lower the phonons' free energy at the cost of some elastic energy. Two routes are taken. The first expands to first order about the static structure, which gives every direction. The second finds the least of the free energy over several volumes, which also gives the bulk modulus against temperature, but it keeps the static shape of the cell at each volume. Neither includes the change of frequency that the phonons' own amplitudes bring.

### Polymorph S17

The structure (Pm, 48 atoms) was taken from DFT and relaxed again in the learned potential, since phonons need a structure at rest in the forces that are used. Its volume went from 18.628 to 18.783 Å³ per atom, a change of 0.8%, and the furthest that an atom moved within the cell was 0.301 Å. The conventional cell is then a = 14.545, b = 4.011 and c = 15.527 Å, with α = 90.0°, β = 95.5° and γ = 90.0°.

The force constants come from moving each of the 48 atoms of the primitive cell by ±0.02 Å along three axes, in a supercell of 2160 atoms whose shortest repeat is 36.1 Å. On a mesh of 16×4×4 wave vectors, which avoids Γ, the frequencies reach 13.51 THz and average 5.66 THz. The lowest is 0.28 THz, so none is imaginary.

The mesh's modes are spread as follows, per atom of the crystal. Each mode is divided among the elements by their shares of its kinetic energy.

| Frequency (THz) | All | Li | Na | P | Cu | In |
| --- | --- | --- | --- | --- | --- | --- |
| 0.00 to 0.45 | 0.0013 | 0.0000 | 0.0001 | 0.0002 | 0.0003 | 0.0006 |
| 0.45 to 0.90 | 0.0451 | 0.0003 | 0.0011 | 0.0022 | 0.0061 | 0.0353 |
| 0.90 to 1.35 | 0.0783 | 0.0006 | 0.0025 | 0.0046 | 0.0218 | 0.0488 |
| 1.35 to 1.80 | 0.1130 | 0.0011 | 0.0044 | 0.0108 | 0.0313 | 0.0654 |
| 1.80 to 2.25 | 0.1497 | 0.0018 | 0.0085 | 0.0154 | 0.0453 | 0.0788 |
| 2.25 to 2.70 | 0.1997 | 0.0023 | 0.0140 | 0.0162 | 0.0778 | 0.0893 |
| 2.70 to 3.15 | 0.1960 | 0.0023 | 0.0320 | 0.0141 | 0.0831 | 0.0644 |
| 3.15 to 3.60 | 0.2103 | 0.0022 | 0.0728 | 0.0156 | 0.0625 | 0.0572 |
| 3.60 to 4.05 | 0.1947 | 0.0028 | 0.0725 | 0.0173 | 0.0623 | 0.0397 |
| 4.05 to 4.51 | 0.1694 | 0.0047 | 0.0663 | 0.0188 | 0.0437 | 0.0359 |
| 4.51 to 4.96 | 0.1852 | 0.0059 | 0.0569 | 0.0299 | 0.0477 | 0.0448 |
| 4.96 to 5.41 | 0.1486 | 0.0067 | 0.0564 | 0.0337 | 0.0354 | 0.0165 |
| 5.41 to 5.86 | 0.1278 | 0.0074 | 0.0512 | 0.0248 | 0.0320 | 0.0124 |
| 5.86 to 6.31 | 0.0869 | 0.0149 | 0.0282 | 0.0281 | 0.0104 | 0.0053 |
| 6.31 to 6.76 | 0.0470 | 0.0146 | 0.0121 | 0.0160 | 0.0013 | 0.0030 |
| 6.76 to 7.21 | 0.0757 | 0.0268 | 0.0107 | 0.0293 | 0.0065 | 0.0024 |
| 7.21 to 7.66 | 0.0599 | 0.0234 | 0.0014 | 0.0283 | 0.0047 | 0.0021 |
| 7.66 to 8.11 | 0.0856 | 0.0242 | 0.0016 | 0.0513 | 0.0038 | 0.0047 |
| 8.11 to 8.56 | 0.1540 | 0.0348 | 0.0032 | 0.0989 | 0.0101 | 0.0070 |
| 8.56 to 9.01 | 0.1038 | 0.0169 | 0.0011 | 0.0748 | 0.0072 | 0.0039 |
| 9.01 to 9.46 | 0.0993 | 0.0297 | 0.0007 | 0.0607 | 0.0051 | 0.0031 |
| 9.46 to 9.91 | 0.0996 | 0.0423 | 0.0009 | 0.0490 | 0.0052 | 0.0021 |
| 9.91 to 10.36 | 0.0723 | 0.0314 | 0.0004 | 0.0345 | 0.0055 | 0.0004 |
| 10.36 to 10.81 | 0.0365 | 0.0109 | 0.0001 | 0.0203 | 0.0050 | 0.0002 |
| 10.81 to 11.26 | 0.0859 | 0.0656 | 0.0005 | 0.0164 | 0.0028 | 0.0007 |
| 11.26 to 11.71 | 0.0701 | 0.0336 | 0.0001 | 0.0295 | 0.0068 | 0.0001 |
| 11.71 to 12.16 | 0.0138 | 0.0126 | 0.0000 | 0.0010 | 0.0001 | 0.0001 |
| 12.16 to 12.61 | 0.0306 | 0.0277 | 0.0001 | 0.0023 | 0.0002 | 0.0003 |
| 12.61 to 13.06 | 0.0182 | 0.0155 | 0.0000 | 0.0024 | 0.0003 | 0.0000 |
| 13.06 to 13.52 | 0.0417 | 0.0370 | 0.0000 | 0.0039 | 0.0005 | 0.0003 |

#### Heat capacity and entropy

With x = hν/kT, a mode adds k·x²eˣ/(eˣ − 1)² to the heat capacity, k[x/(eˣ − 1) − ln(1 − e⁻ˣ)] to the entropy, and hν/2 + kT ln(1 − e⁻ˣ) to the free energy. These are averaged over the mesh, and given per atom. The mean square frequency is 42.24 THz², which corresponds to a Debye temperature of (h/k)·√(5⟨ν²⟩/3) = 403 K.

| T (K) | Free energy (meV) | Energy (meV) | Entropy (k) | Cv (k) | Cv (J/(g K)) |
| --- | --- | --- | --- | --- | --- |
| 0 | 35.12 | 35.12 | 0.0000 | 0.0000 | 0.0000 |
| 30 | 34.98 | 35.46 | 0.1853 | 0.3994 | 0.0666 |
| 40 | 34.76 | 35.91 | 0.3334 | 0.6420 | 0.1070 |
| 50 | 34.40 | 36.57 | 0.5021 | 0.8762 | 0.1460 |
| 75 | 32.83 | 39.01 | 0.9561 | 1.3757 | 0.2293 |
| 100 | 30.29 | 42.41 | 1.4066 | 1.7556 | 0.2926 |
| 125 | 26.79 | 46.51 | 1.8302 | 2.0376 | 0.3396 |
| 150 | 22.42 | 51.13 | 2.2210 | 2.2448 | 0.3741 |
| 200 | 11.33 | 61.43 | 2.9070 | 2.5113 | 0.4185 |
| 250 | −2.47 | 72.61 | 3.4853 | 2.6636 | 0.4439 |
| 300 | −18.58 | 84.30 | 3.9797 | 2.7563 | 0.4593 |
| 350 | −36.67 | 96.32 | 4.4094 | 2.8162 | 0.4693 |
| 400 | −56.51 | 108.54 | 4.7883 | 2.8568 | 0.4761 |
| 450 | −77.88 | 120.92 | 5.1265 | 2.8855 | 0.4809 |
| 500 | −100.63 | 133.40 | 5.4317 | 2.9064 | 0.4844 |
| 600 | −149.80 | 158.57 | 5.9643 | 2.9342 | 0.4890 |
| 700 | −203.20 | 183.94 | 6.4180 | 2.9513 | 0.4918 |
| 800 | −260.25 | 209.42 | 6.8128 | 2.9626 | 0.4937 |
| 900 | −320.49 | 234.99 | 7.1623 | 2.9703 | 0.4950 |
| 1000 | −383.58 | 260.61 | 7.4755 | 2.9759 | 0.4959 |

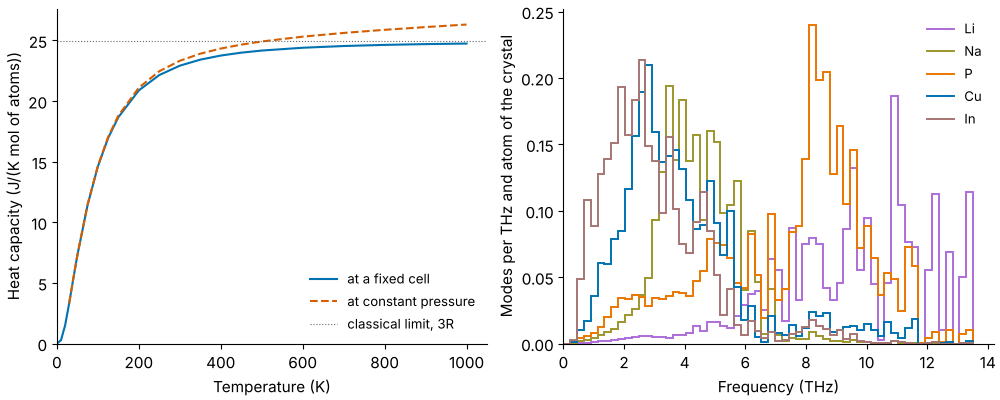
The lattice's heat capacity in S17 (left), and the density of the phonons from which it comes, divided among the elements by their shares of each mode's kinetic energy (right).

#### Stiffness

The cell was strained by ±0.6% in each of the six Voigt directions, with shears as engineering strains, and its atoms were relaxed each time. x, y and z are the Cartesian axes in which the conventional cell's unit vectors are a = (−1.000, 0.000, 0.000), b = (0.000, 1.000, 0.000), c = (0.096, 0.000, −0.995). Stresses are in GPa, and positive in tension.

| Strain | xx | yy | zz | yz | xz | xy | Energy (meV/atom) | Largest shift (Å) |
| --- | --- | --- | --- | --- | --- | --- | --- | --- |
| +xx | 0.466 | 0.162 | 0.199 | 0.000 | 0.010 | 0.000 | 0.166 | 0.026 |
| −xx | −0.479 | −0.171 | −0.207 | 0.000 | −0.010 | 0.000 | 0.169 | 0.028 |
| +yy | 0.162 | 0.641 | 0.150 | 0.000 | 0.015 | 0.000 | 0.228 | 0.021 |
| −yy | −0.171 | −0.657 | −0.157 | 0.000 | −0.015 | 0.000 | 0.230 | 0.021 |
| +zz | 0.199 | 0.147 | 0.347 | 0.000 | −0.008 | 0.000 | 0.124 | 0.057 |
| −zz | −0.208 | −0.161 | −0.360 | 0.000 | 0.009 | 0.000 | 0.126 | 0.056 |
| +yz | −0.001 | −0.001 | 0.000 | 0.134 | 0.000 | 0.025 | 0.048 | 0.020 |
| −yz | −0.001 | −0.001 | 0.000 | −0.134 | 0.000 | −0.025 | 0.048 | 0.020 |
| +xz | 0.011 | 0.013 | −0.009 | 0.000 | 0.112 | 0.000 | 0.040 | 0.041 |
| −xz | −0.010 | −0.017 | 0.009 | 0.000 | −0.111 | 0.000 | 0.039 | 0.040 |
| +xy | −0.001 | −0.001 | 0.000 | 0.025 | 0.001 | 0.143 | 0.052 | 0.013 |
| −xy | −0.001 | −0.001 | 0.000 | −0.025 | 0.001 | −0.143 | 0.052 | 0.013 |

Each column of the stiffness is the difference between two such stresses over 0.012. So C₁₁ = (0.466 − (−0.479))/0.012 = 78.7 GPa. Making the matrix symmetric and giving it the relaxed structure's symmetry changes no entry by more than 0.1 GPa.

| C (GPa) | xx | yy | zz | yz | xz | xy |
| --- | --- | --- | --- | --- | --- | --- |
| xx | 78.7 | 27.8 | 33.9 | 0.0 | 1.7 | 0.0 |
| yy | 27.8 | 108.2 | 25.6 | 0.0 | 2.5 | 0.0 |
| zz | 33.9 | 25.6 | 58.9 | 0.0 | −1.5 | 0.0 |
| yz | 0.0 | 0.0 | 0.0 | 22.3 | 0.0 | 4.1 |
| xz | 1.7 | 2.5 | −1.5 | 0.0 | 18.5 | 0.0 |
| xy | 0.0 | 0.0 | 0.0 | 4.1 | 0.0 | 23.9 |

Its least eigenvalue is 18.1 GPa, so it resists every strain. Its inverse is the compliance S, and one over the sum of S's upper left nine entries is the static bulk modulus under even pressure, 44.7 GPa.

#### Grüneisen parameters

The force constants were calculated again in each of the twelve strained cells. A mode with eigenvector e and angular frequency ω then has γᵢ = −⟨e|∂D/∂εᵢ|e⟩/(2ω²) = −∂ln ω/∂εᵢ, where D is the dynamical matrix, and its volume parameter is the mean of γ along x, y and z. The optical modes at Γ are these. Each tensor is given the relaxed structure's symmetry, since a supercell can have less. Modes within 0.005 THz share their mean. No separate long-range electric term is added to the phonons, so the splitting of longitudinal from transverse optical modes is missing at Γ and rough near it.

| Mode | THz | Mostly | γ xx | γ yy | γ zz | γ volume |
| --- | --- | --- | --- | --- | --- | --- |
| 4 | 0.95 | Cu 45% | −2.34 | 2.45 | −2.35 | −0.75 |
| 5 | 0.98 | In 79% | −0.33 | 0.65 | −0.24 | 0.03 |
| 6 | 1.17 | In 51% | −0.24 | 0.12 | −0.34 | −0.15 |
| 7 | 1.22 | In 57% | 0.70 | 1.94 | 1.25 | 1.30 |
| 8 | 1.27 | In 50% | 0.28 | 0.54 | 0.01 | 0.28 |
| 9 | 1.36 | In 73% | 0.99 | 1.36 | −1.95 | 0.13 |
| 10 | 1.38 | In 56% | −0.65 | 0.17 | −0.02 | −0.17 |
| 11 | 1.47 | In 47% | 0.47 | 2.19 | 1.90 | 1.52 |
| 12 | 1.48 | In 45% | 0.65 | 1.84 | 0.21 | 0.90 |
| 13 | 1.53 | In 68% | 0.64 | 1.24 | 0.61 | 0.83 |
| 14 | 1.65 | In 43% | −0.62 | −0.09 | 0.08 | −0.21 |
| 15 | 1.66 | In 71% | 0.96 | 1.85 | 0.83 | 1.21 |
| 16 | 1.81 | Cu 51% | 1.07 | 2.23 | 0.43 | 1.24 |
| 17 | 1.84 | In 47% | 0.89 | 0.64 | 0.76 | 0.76 |
| 18 | 1.85 | Cu 43% | 0.89 | 0.64 | 0.76 | 0.76 |
| 19 | 1.87 | In 55% | 0.81 | 2.02 | 0.23 | 1.02 |
| 20 | 1.92 | In 44% | 1.67 | 1.44 | 0.95 | 1.36 |
| 21 | 2.05 | In 46% | 0.77 | 2.49 | 0.55 | 1.27 |
| 22 | 2.20 | In 41% | 2.26 | 0.79 | 0.94 | 1.33 |
| 23 | 2.21 | Cu 38% | 0.10 | 2.62 | 0.69 | 1.13 |
| 24 | 2.25 | In 45% | 0.85 | 1.25 | 0.71 | 0.94 |
| 25 | 2.28 | Cu 71% | 1.35 | 1.54 | 2.18 | 1.69 |
| 26 | 2.33 | In 66% | 1.79 | 1.12 | 1.44 | 1.45 |
| 27 | 2.35 | Cu 44% | 0.30 | 2.64 | 0.14 | 1.03 |
| 28 | 2.48 | Cu 45% | 0.19 | 1.29 | 0.23 | 0.57 |
| 29 | 2.51 | Cu 42% | 1.46 | 1.17 | 1.85 | 1.49 |
| 30 | 2.55 | Cu 51% | 0.96 | 1.20 | 0.73 | 0.96 |
| 31 | 2.64 | Cu 40% | 0.71 | 2.69 | 1.85 | 1.75 |
| 32 | 2.67 | Cu 52% | 0.62 | 0.90 | 0.98 | 0.83 |
| 33 | 2.72 | In 63% | 0.63 | 2.06 | 1.63 | 1.44 |
| 34 | 2.77 | Cu 41% | 1.54 | 1.57 | 0.33 | 1.14 |
| 35 | 2.78 | Cu 56% | −0.68 | 2.99 | −0.06 | 0.75 |
| 36 | 2.85 | In 81% | 1.95 | 1.59 | 3.75 | 2.43 |
| 37 | 2.91 | Cu 50% | 1.59 | 0.68 | 0.59 | 0.95 |
| 38 | 2.92 | Na 44% | 1.42 | 2.44 | 1.46 | 1.77 |
| 39 | 2.92 | In 42% | 1.42 | 2.44 | 1.46 | 1.77 |
| 40 | 2.95 | Na 35% | 1.14 | 3.35 | 2.51 | 2.33 |
| 41 | 3.06 | Cu 48% | 2.08 | 1.69 | 1.90 | 1.89 |
| 42 | 3.13 | Cu 52% | 1.21 | 2.50 | 1.55 | 1.75 |
| 43 | 3.14 | Na 65% | 1.21 | 2.50 | 1.55 | 1.75 |
| 44 | 3.17 | Cu 57% | 1.65 | 1.07 | 0.10 | 0.94 |
| 45 | 3.28 | In 35% | 1.86 | 2.03 | 1.01 | 1.63 |
| 46 | 3.35 | Cu 59% | −0.09 | 2.72 | −0.08 | 0.85 |
| 47 | 3.36 | In 31% | 1.66 | 1.64 | 1.02 | 1.44 |
| 48 | 3.42 | In 81% | 2.29 | 1.05 | 1.77 | 1.71 |
| 49 | 3.44 | In 56% | 1.27 | 2.28 | 0.70 | 1.42 |
| 50 | 3.48 | Na 44% | 2.43 | 1.17 | 1.04 | 1.54 |
| 51 | 3.49 | Na 55% | 1.09 | 3.00 | 1.98 | 2.02 |
| 52 | 3.55 | Na 56% | 2.10 | 1.37 | 2.47 | 1.98 |
| 53 | 3.59 | Cu 48% | 1.82 | 1.30 | 0.97 | 1.36 |
| 54 | 3.67 | Na 41% | 1.06 | 0.25 | 0.93 | 0.75 |
| 55 | 3.79 | Na 65% | 1.32 | 2.38 | 1.40 | 1.70 |
| 56 | 3.85 | Na 47% | 1.48 | 0.94 | 1.07 | 1.16 |
| 57 | 3.90 | Na 34% | 1.30 | 1.55 | 1.26 | 1.37 |
| 58 | 3.90 | Na 85% | 1.30 | 1.55 | 1.26 | 1.37 |
| 59 | 3.97 | In 49% | 1.25 | 1.33 | 0.98 | 1.19 |
| 60 | 4.04 | Na 74% | 1.35 | 2.77 | 1.85 | 1.99 |
| 61 | 4.11 | Na 52% | 2.17 | 1.59 | 1.42 | 1.72 |
| 62 | 4.19 | Cu 42% | 1.24 | 1.61 | 1.23 | 1.36 |
| 63 | 4.26 | Na 36% | 1.18 | 1.91 | 1.37 | 1.49 |
| 64 | 4.36 | P 31% | 0.55 | 0.55 | 0.61 | 0.57 |
| 65 | 4.38 | Na 93% | 0.69 | 1.79 | 1.29 | 1.26 |
| 66 | 4.40 | In 35% | 1.76 | 1.76 | 1.49 | 1.67 |
| 67 | 4.47 | Na 78% | 1.15 | 1.78 | 1.83 | 1.59 |
| 68 | 4.49 | Na 45% | 1.57 | 1.41 | 1.15 | 1.37 |
| 69 | 4.53 | In 56% | 1.56 | 1.56 | 1.65 | 1.59 |
| 70 | 4.60 | In 37% | 1.97 | 1.39 | 1.05 | 1.47 |
| 71 | 4.69 | Cu 32% | 1.62 | 1.14 | 0.00 | 0.92 |
| 72 | 4.80 | Cu 63% | −1.42 | 2.69 | −2.51 | −0.41 |
| 73 | 4.81 | Na 46% | 2.05 | 1.46 | 1.45 | 1.65 |
| 74 | 4.87 | In 44% | 1.88 | 1.63 | 1.95 | 1.82 |
| 75 | 4.92 | Na 35% | 2.20 | 1.54 | 0.99 | 1.58 |
| 76 | 4.98 | P 33% | 0.12 | 2.32 | 0.11 | 0.85 |
| 77 | 5.01 | Na 34% | 0.59 | 0.95 | 1.10 | 0.88 |
| 78 | 5.05 | Cu 51% | 1.79 | 0.97 | 2.47 | 1.74 |
| 79 | 5.10 | P 31% | 1.25 | 1.12 | 0.71 | 1.03 |
| 80 | 5.22 | Na 36% | 0.95 | 1.17 | 1.76 | 1.29 |
| 81 | 5.33 | Na 40% | 0.70 | 1.01 | 1.33 | 1.01 |
| 82 | 5.39 | Na 40% | 1.38 | 1.38 | 1.46 | 1.41 |
| 83 | 5.48 | Cu 43% | 1.19 | 1.39 | 1.36 | 1.31 |
| 84 | 5.53 | Na 38% | 1.36 | 0.94 | 0.98 | 1.09 |
| 85 | 5.60 | P 43% | 1.22 | 1.14 | 1.14 | 1.17 |
| 86 | 5.64 | Na 57% | 1.43 | 1.32 | 1.36 | 1.37 |
| 87 | 5.70 | Na 59% | 1.45 | 0.76 | 0.97 | 1.06 |
| 88 | 5.78 | Li 91% | 1.69 | 1.99 | 0.59 | 1.42 |
| 89 | 5.85 | Na 57% | 1.79 | 0.72 | 1.03 | 1.18 |
| 90 | 6.05 | Na 49% | 1.11 | 1.00 | 0.31 | 0.81 |
| 91 | 6.24 | P 39% | 1.32 | 0.52 | 1.02 | 0.95 |
| 92 | 6.33 | P 34% | 1.33 | 0.06 | 1.21 | 0.87 |
| 93 | 6.43 | Na 53% | 1.51 | 0.66 | 0.82 | 1.00 |
| 94 | 6.49 | P 32% | 1.63 | 0.67 | 0.89 | 1.06 |
| 95 | 6.81 | P 52% | 2.79 | 0.84 | 1.30 | 1.64 |
| 96 | 6.87 | P 66% | 1.65 | 3.86 | −1.09 | 1.47 |
| 97 | 6.93 | P 43% | 2.08 | −0.60 | 0.28 | 0.58 |
| 98 | 7.15 | Li 80% | 0.94 | 0.34 | 0.42 | 0.57 |
| 99 | 7.44 | Li 57% | 0.33 | 2.98 | 1.85 | 1.72 |
| 100 | 7.55 | P 55% | 1.92 | 0.54 | 0.62 | 1.02 |
| 101 | 7.63 | P 82% | 0.84 | 1.99 | 1.37 | 1.40 |
| 102 | 7.77 | P 80% | 1.40 | 3.46 | −0.13 | 1.58 |
| 103 | 7.93 | P 62% | 1.58 | 1.04 | 1.12 | 1.25 |
| 104 | 7.97 | P 56% | 1.94 | −0.01 | 1.49 | 1.14 |
| 105 | 8.08 | P 82% | 1.41 | 1.61 | 0.77 | 1.26 |
| 106 | 8.09 | P 62% | 1.41 | 1.61 | 0.77 | 1.26 |
| 107 | 8.14 | P 46% | 2.23 | 0.76 | 1.73 | 1.57 |
| 108 | 8.21 | P 71% | 0.34 | 2.80 | 0.70 | 1.28 |
| 109 | 8.32 | P 71% | 1.88 | 1.00 | 1.03 | 1.30 |
| 110 | 8.38 | Li 67% | 1.79 | 0.52 | 2.26 | 1.52 |
| 111 | 8.42 | P 80% | 0.70 | 2.30 | 0.43 | 1.14 |
| 112 | 8.51 | P 71% | 1.69 | 1.27 | 0.89 | 1.28 |
| 113 | 8.55 | P 72% | 1.47 | 1.49 | 0.83 | 1.26 |
| 114 | 8.57 | P 79% | 1.55 | 1.40 | 0.85 | 1.27 |
| 115 | 8.60 | P 47% | −0.27 | 2.02 | −1.40 | 0.12 |
| 116 | 8.65 | P 63% | 0.36 | 3.07 | 0.99 | 1.48 |
| 117 | 8.69 | P 69% | 1.45 | 1.07 | 0.70 | 1.08 |
| 118 | 9.02 | P 71% | 1.30 | 1.04 | 0.79 | 1.04 |
| 119 | 9.06 | P 68% | 1.19 | 1.10 | 1.28 | 1.19 |
| 120 | 9.17 | P 64% | 1.61 | 0.65 | 0.99 | 1.08 |
| 121 | 9.20 | Li 73% | 0.80 | 2.58 | −0.02 | 1.12 |
| 122 | 9.29 | Li 50% | 1.38 | 0.56 | 0.64 | 0.86 |
| 123 | 9.32 | Li 52% | 0.63 | 2.69 | 0.27 | 1.20 |
| 124 | 9.49 | Li 84% | 0.33 | 1.86 | 0.46 | 0.89 |
| 125 | 9.62 | P 52% | 1.20 | 0.59 | 1.28 | 1.02 |
| 126 | 9.68 | Li 49% | 1.35 | 0.24 | 1.29 | 0.96 |
| 127 | 9.91 | P 66% | 1.36 | 0.98 | 0.56 | 0.97 |
| 128 | 10.03 | Li 55% | 1.29 | 0.33 | 1.00 | 0.87 |
| 129 | 10.06 | Li 54% | 1.16 | 0.98 | 1.20 | 1.11 |
| 130 | 10.18 | P 77% | 1.68 | 0.51 | 0.99 | 1.06 |
| 131 | 10.62 | P 66% | −0.02 | 2.82 | 0.97 | 1.26 |
| 132 | 10.72 | Li 85% | 0.39 | 2.50 | 0.58 | 1.16 |
| 133 | 10.76 | Li 76% | 1.86 | −0.43 | −0.39 | 0.35 |
| 134 | 11.00 | Li 80% | 2.10 | 0.40 | 1.09 | 1.20 |
| 135 | 11.09 | Li 79% | 1.35 | 0.41 | 1.09 | 0.95 |
| 136 | 11.15 | Li 72% | 0.31 | 1.80 | −1.37 | 0.25 |
| 137 | 11.43 | Li 59% | 1.93 | 1.17 | 0.92 | 1.34 |
| 138 | 11.53 | P 67% | 0.71 | 2.14 | 2.01 | 1.62 |
| 139 | 11.61 | Li 71% | 1.02 | 2.96 | 0.77 | 1.58 |
| 140 | 12.06 | Li 91% | 0.44 | 2.20 | −0.03 | 0.87 |
| 141 | 12.24 | Li 92% | 1.14 | 0.60 | 1.01 | 0.92 |
| 142 | 12.60 | Li 89% | 2.34 | 0.91 | 0.99 | 1.41 |
| 143 | 13.31 | Li 87% | 1.36 | 1.22 | 1.82 | 1.47 |
| 144 | 13.48 | Li 91% | 1.74 | 0.57 | 1.73 | 1.35 |

Over the whole mesh, with the branches numbered by frequency at each wave vector:

| Branch | Range (THz) | Mean γ | Its standard deviation | Heat capacity at 300 K (k) | Mostly |
| --- | --- | --- | --- | --- | --- |
| 1 | 0.28 to 0.75 | −1.46 | 1.79 | 0.999 | In 80% |
| 2 | 0.35 to 0.91 | −0.18 | 0.93 | 0.999 | In 79% |
| 3 | 0.54 to 1.08 | −0.11 | 0.71 | 0.998 | In 63% |
| 4 | 0.85 to 1.26 | 0.60 | 0.51 | 0.997 | In 73% |
| 5 | 0.94 to 1.35 | 0.71 | 0.72 | 0.997 | In 60% |
| 6 | 1.06 to 1.46 | 0.76 | 0.74 | 0.996 | In 62% |
| 7 | 1.12 to 1.59 | 0.57 | 0.38 | 0.996 | In 64% |
| 8 | 1.20 to 1.72 | 0.30 | 0.59 | 0.995 | In 57% |
| 9 | 1.29 to 1.88 | 0.77 | 0.28 | 0.994 | In 55% |
| 10 | 1.35 to 1.96 | 0.78 | 0.42 | 0.994 | In 57% |
| 11 | 1.48 to 2.04 | 0.86 | 0.28 | 0.993 | In 56% |
| 12 | 1.50 to 2.08 | 0.75 | 0.24 | 0.993 | In 60% |
| 13 | 1.54 to 2.14 | 0.83 | 0.23 | 0.992 | In 59% |
| 14 | 1.62 to 2.18 | 0.91 | 0.28 | 0.992 | In 56% |
| 15 | 1.68 to 2.27 | 1.09 | 0.24 | 0.991 | In 47% |
| 16 | 1.72 to 2.30 | 1.04 | 0.22 | 0.991 | In 44% |
| 17 | 1.78 to 2.36 | 0.95 | 0.13 | 0.990 | In 43% |
| 18 | 1.81 to 2.41 | 1.06 | 0.12 | 0.990 | In 46% |
| 19 | 1.85 to 2.43 | 0.96 | 0.14 | 0.989 | In 52% |
| 20 | 1.93 to 2.49 | 0.98 | 0.21 | 0.989 | In 56% |
| 21 | 2.02 to 2.56 | 0.99 | 0.21 | 0.988 | In 53% |
| 22 | 2.06 to 2.60 | 0.96 | 0.25 | 0.988 | In 54% |
| 23 | 2.10 to 2.62 | 0.98 | 0.27 | 0.987 | In 55% |
| 24 | 2.21 to 2.67 | 1.03 | 0.20 | 0.987 | In 42% |
| 25 | 2.25 to 2.69 | 0.88 | 0.35 | 0.986 | Cu 53% |
| 26 | 2.28 to 2.71 | 0.93 | 0.31 | 0.986 | Cu 44% |
| 27 | 2.35 to 2.76 | 0.96 | 0.38 | 0.986 | Cu 48% |
| 28 | 2.37 to 2.83 | 0.83 | 0.39 | 0.985 | Cu 53% |
| 29 | 2.49 to 2.86 | 0.97 | 0.25 | 0.984 | Cu 52% |
| 30 | 2.55 to 2.93 | 0.97 | 0.56 | 0.984 | Cu 48% |
| 31 | 2.58 to 3.02 | 1.15 | 0.29 | 0.983 | Cu 43% |
| 32 | 2.63 to 3.05 | 1.08 | 0.28 | 0.982 | In 43% |
| 33 | 2.70 to 3.09 | 1.16 | 0.33 | 0.982 | In 41% |
| 34 | 2.77 to 3.15 | 1.37 | 0.24 | 0.981 | Cu 39% |
| 35 | 2.79 to 3.26 | 1.23 | 0.27 | 0.980 | Cu 36% |
| 36 | 2.84 to 3.28 | 1.47 | 0.27 | 0.980 | Na 33% |
| 37 | 2.87 to 3.32 | 1.55 | 0.29 | 0.980 | Cu 33% |
| 38 | 2.91 to 3.35 | 1.76 | 0.41 | 0.979 | Na 37% |
| 39 | 2.94 to 3.40 | 1.63 | 0.19 | 0.978 | Cu 35% |
| 40 | 2.97 to 3.46 | 1.71 | 0.22 | 0.978 | Cu 34% |
| 41 | 3.01 to 3.48 | 1.50 | 0.25 | 0.977 | Cu 35% |
| 42 | 3.11 to 3.51 | 1.45 | 0.37 | 0.976 | Cu 32% |
| 43 | 3.14 to 3.54 | 1.54 | 0.32 | 0.976 | Na 38% |
| 44 | 3.17 to 3.57 | 1.51 | 0.21 | 0.975 | Na 34% |
| 45 | 3.29 to 3.63 | 1.51 | 0.16 | 0.975 | Na 33% |
| 46 | 3.34 to 3.67 | 1.48 | 0.18 | 0.974 | Cu 35% |
| 47 | 3.35 to 3.72 | 1.47 | 0.25 | 0.973 | Na 35% |
| 48 | 3.41 to 3.75 | 1.55 | 0.24 | 0.973 | Na 31% |
| 49 | 3.43 to 3.79 | 1.52 | 0.29 | 0.972 | Cu 37% |
| 50 | 3.45 to 3.83 | 1.47 | 0.23 | 0.972 | Cu 37% |
| 51 | 3.50 to 3.86 | 1.25 | 0.35 | 0.971 | Cu 36% |
| 52 | 3.55 to 3.91 | 1.43 | 0.20 | 0.970 | Cu 38% |
| 53 | 3.60 to 3.95 | 1.49 | 0.20 | 0.969 | Na 39% |
| 54 | 3.67 to 4.00 | 1.32 | 0.34 | 0.969 | Cu 36% |
| 55 | 3.78 to 4.06 | 1.35 | 0.28 | 0.968 | Na 43% |
| 56 | 3.81 to 4.12 | 1.23 | 0.19 | 0.967 | Na 40% |
| 57 | 3.88 to 4.15 | 1.30 | 0.25 | 0.966 | Na 44% |
| 58 | 3.90 to 4.29 | 1.51 | 0.19 | 0.965 | Na 49% |
| 59 | 3.95 to 4.30 | 1.49 | 0.23 | 0.964 | Na 44% |
| 60 | 4.02 to 4.35 | 1.42 | 0.33 | 0.963 | Na 42% |
| 61 | 4.06 to 4.39 | 1.30 | 0.39 | 0.963 | Na 35% |
| 62 | 4.15 to 4.48 | 1.49 | 0.25 | 0.961 | Na 31% |
| 63 | 4.27 to 4.54 | 1.52 | 0.27 | 0.960 | Na 45% |
| 64 | 4.33 to 4.56 | 1.36 | 0.32 | 0.959 | Na 36% |
| 65 | 4.37 to 4.61 | 1.30 | 0.28 | 0.958 | Na 32% |
| 66 | 4.39 to 4.70 | 1.44 | 0.27 | 0.957 | Na 31% |
| 67 | 4.45 to 4.74 | 1.27 | 0.22 | 0.956 | Na 32% |
| 68 | 4.49 to 4.79 | 1.41 | 0.25 | 0.955 | Na 37% |
| 69 | 4.54 to 4.82 | 1.27 | 0.29 | 0.955 | Na 32% |
| 70 | 4.58 to 4.88 | 1.38 | 0.25 | 0.954 | Na 32% |
| 71 | 4.67 to 4.91 | 1.39 | 0.24 | 0.953 | Na 32% |
| 72 | 4.76 to 4.92 | 0.94 | 0.41 | 0.952 | Cu 36% |
| 73 | 4.79 to 4.94 | 1.32 | 0.41 | 0.951 | Na 34% |
| 74 | 4.86 to 5.04 | 1.42 | 0.14 | 0.950 | Na 42% |
| 75 | 4.92 to 5.07 | 1.35 | 0.19 | 0.949 | Na 41% |
| 76 | 4.98 to 5.11 | 1.32 | 0.20 | 0.947 | Na 38% |
| 77 | 5.02 to 5.15 | 1.32 | 0.21 | 0.947 | Na 39% |
| 78 | 5.05 to 5.19 | 1.28 | 0.18 | 0.946 | Na 39% |
| 79 | 5.10 to 5.24 | 1.18 | 0.09 | 0.945 | Na 41% |
| 80 | 5.20 to 5.30 | 1.06 | 0.25 | 0.943 | Na 35% |
| 81 | 5.29 to 5.37 | 1.07 | 0.13 | 0.942 | P 32% |
| 82 | 5.38 to 5.45 | 0.75 | 0.27 | 0.940 | Na 38% |
| 83 | 5.45 to 5.61 | 1.04 | 0.19 | 0.938 | Na 40% |
| 84 | 5.49 to 5.63 | 1.42 | 0.32 | 0.936 | Cu 35% |
| 85 | 5.55 to 5.68 | 1.26 | 0.25 | 0.935 | Na 33% |
| 86 | 5.62 to 5.80 | 1.01 | 0.19 | 0.933 | Na 54% |
| 87 | 5.66 to 5.87 | 0.93 | 0.14 | 0.932 | Na 48% |
| 88 | 5.80 to 6.17 | 1.06 | 0.20 | 0.928 | Na 36% |
| 89 | 5.84 to 6.18 | 1.01 | 0.22 | 0.926 | Na 39% |
| 90 | 6.01 to 6.24 | 1.00 | 0.19 | 0.924 | P 34% |
| 91 | 6.19 to 6.25 | 0.99 | 0.07 | 0.921 | P 37% |
| 92 | 6.25 to 6.34 | 0.99 | 0.09 | 0.919 | P 42% |
| 93 | 6.31 to 6.77 | 0.93 | 0.10 | 0.915 | P 36% |
| 94 | 6.44 to 6.82 | 0.85 | 0.22 | 0.912 | Li 45% |
| 95 | 6.75 to 6.86 | 0.98 | 0.45 | 0.907 | P 45% |
| 96 | 6.84 to 6.96 | 1.05 | 0.44 | 0.905 | P 43% |
| 97 | 6.93 to 7.12 | 0.93 | 0.39 | 0.901 | P 44% |
| 98 | 7.14 to 7.33 | 0.84 | 0.26 | 0.896 | Li 45% |
| 99 | 7.39 to 7.54 | 1.28 | 0.23 | 0.889 | Li 44% |
| 100 | 7.49 to 7.63 | 1.26 | 0.13 | 0.887 | Li 45% |
| 101 | 7.58 to 7.78 | 1.47 | 0.25 | 0.883 | P 64% |
| 102 | 7.78 to 7.93 | 1.48 | 0.19 | 0.878 | P 59% |
| 103 | 7.89 to 8.00 | 1.36 | 0.24 | 0.876 | P 55% |
| 104 | 7.96 to 8.05 | 0.91 | 0.14 | 0.874 | P 63% |
| 105 | 8.08 to 8.19 | 1.32 | 0.33 | 0.870 | P 65% |
| 106 | 8.11 to 8.25 | 1.25 | 0.17 | 0.868 | P 70% |
| 107 | 8.13 to 8.28 | 1.41 | 0.18 | 0.867 | P 63% |
| 108 | 8.21 to 8.32 | 1.39 | 0.19 | 0.866 | P 64% |
| 109 | 8.32 to 8.37 | 1.44 | 0.20 | 0.864 | P 54% |
| 110 | 8.34 to 8.48 | 1.40 | 0.12 | 0.862 | P 53% |
| 111 | 8.42 to 8.63 | 1.14 | 0.05 | 0.859 | P 70% |
| 112 | 8.45 to 8.64 | 1.23 | 0.05 | 0.858 | P 76% |
| 113 | 8.54 to 8.77 | 1.07 | 0.19 | 0.855 | P 76% |
| 114 | 8.56 to 8.80 | 1.02 | 0.15 | 0.853 | P 71% |
| 115 | 8.60 to 8.95 | 0.95 | 0.30 | 0.850 | P 69% |
| 116 | 8.64 to 9.01 | 1.16 | 0.14 | 0.848 | P 72% |
| 117 | 8.69 to 9.19 | 1.09 | 0.08 | 0.844 | P 75% |
| 118 | 8.99 to 9.32 | 1.06 | 0.11 | 0.840 | P 63% |
| 119 | 9.06 to 9.36 | 1.12 | 0.12 | 0.839 | P 72% |
| 120 | 9.15 to 9.45 | 1.03 | 0.11 | 0.835 | P 66% |
| 121 | 9.21 to 9.52 | 1.11 | 0.10 | 0.832 | P 50% |
| 122 | 9.27 to 9.66 | 1.07 | 0.11 | 0.830 | Li 51% |
| 123 | 9.35 to 9.68 | 1.16 | 0.10 | 0.827 | P 60% |
| 124 | 9.49 to 9.77 | 0.99 | 0.18 | 0.824 | Li 51% |
| 125 | 9.56 to 9.80 | 0.97 | 0.12 | 0.822 | Li 46% |
| 126 | 9.63 to 9.90 | 0.90 | 0.18 | 0.820 | Li 49% |
| 127 | 9.89 to 10.03 | 1.04 | 0.10 | 0.814 | P 60% |
| 128 | 9.97 to 10.17 | 0.95 | 0.13 | 0.810 | P 52% |
| 129 | 10.05 to 10.28 | 1.01 | 0.05 | 0.807 | Li 77% |
| 130 | 10.18 to 10.44 | 0.98 | 0.09 | 0.801 | P 75% |
| 131 | 10.44 to 10.73 | 1.18 | 0.06 | 0.790 | P 68% |
| 132 | 10.73 to 10.86 | 0.78 | 0.27 | 0.784 | Li 74% |
| 133 | 10.77 to 10.91 | 0.84 | 0.32 | 0.783 | Li 75% |
| 134 | 10.92 to 11.01 | 1.05 | 0.13 | 0.779 | Li 76% |
| 135 | 11.00 to 11.12 | 1.01 | 0.04 | 0.775 | Li 83% |
| 136 | 11.15 to 11.34 | 0.54 | 0.40 | 0.769 | Li 60% |
| 137 | 11.35 to 11.48 | 1.28 | 0.24 | 0.762 | Li 52% |
| 138 | 11.41 to 11.61 | 1.48 | 0.13 | 0.759 | P 64% |
| 139 | 11.60 to 11.71 | 1.52 | 0.04 | 0.754 | Li 78% |
| 140 | 12.06 to 12.19 | 0.90 | 0.05 | 0.737 | Li 91% |
| 141 | 12.22 to 12.33 | 0.87 | 0.05 | 0.732 | Li 91% |
| 142 | 12.60 to 12.73 | 1.44 | 0.02 | 0.718 | Li 86% |
| 143 | 13.27 to 13.32 | 1.46 | 0.01 | 0.695 | Li 87% |
| 144 | 13.48 to 13.51 | 1.36 | 0.01 | 0.688 | Li 91% |

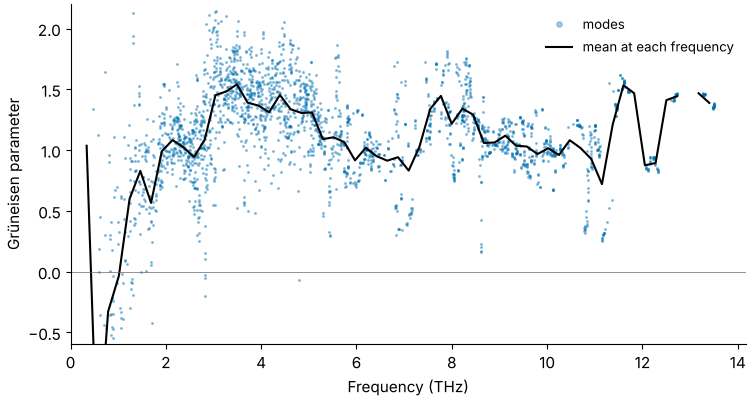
The volume Grüneisen parameters of 2,500 modes of S17 picked at random from the mesh, of which 19 lie outside the plot. A positive one softens as the crystal swells. Modes with a negative one hold 2.3% of the heat capacity at 300 K.

#### Expansion to first order

Warming at a fixed cell builds up a thermal pressure, positive in compression, whose slope with temperature is Σ c·γᵢ/V over the modes, where c is a mode's heat capacity. Letting the cell yield turns that into α = S·Σ c·γ/V. At 300 K, Cv = 2.7563 k per atom and V = 18.783 Å³ per atom, so Cv/V = 2.0260 MPa/K.

| Direction | γ, weighted by heat capacity | Thermal pressure's slope (MPa/K) | α (10⁻⁶/K) |
| --- | --- | --- | --- |
| xx | 1.116 | 2.262 | 18.25 |
| yy | 1.418 | 2.873 | 20.24 |
| zz | 0.828 | 1.677 | 8.72 |
| yz | 0.000 | 0.000 | 0.00 |
| xz | −0.134 | −0.271 | −18.38 |
| xy | 0.000 | 0.000 | 0.00 |

The first three add up to a volume coefficient of 47.2×10⁻⁶/K, and the shears are engineering strains. The tensor's principal values are 3.1, 20.2, 23.8×10⁻⁶/K. Zero-point motion alone swells the static cell by 0.73% in volume. The heat capacity at constant pressure adds T·V·α·C·α, which is 0.0486 k per atom at 300 K.

| T (K) | γ = αBV/Cv | α along a (10⁻⁶/K) | along b | along c | α volume | Volume over the static one (%) | Cp (J/(K mol of atoms)) |
| --- | --- | --- | --- | --- | --- | --- | --- |
| 30 | 0.626 | 1.23 | 4.11 | −0.63 | 4.12 | 0.728 | 3.322 |
| 40 | 0.803 | 2.54 | 5.91 | 0.75 | 8.48 | 0.734 | 5.340 |
| 50 | 0.894 | 3.98 | 7.62 | 2.15 | 12.88 | 0.745 | 7.291 |
| 75 | 0.986 | 7.45 | 11.09 | 4.92 | 22.31 | 0.789 | 11.463 |
| 100 | 1.015 | 10.34 | 13.64 | 6.72 | 29.32 | 0.854 | 14.651 |
| 125 | 1.027 | 12.55 | 15.51 | 7.89 | 34.42 | 0.934 | 17.034 |
| 150 | 1.032 | 14.19 | 16.88 | 8.69 | 38.13 | 1.025 | 18.798 |
| 200 | 1.038 | 16.31 | 18.63 | 9.68 | 42.87 | 1.229 | 21.104 |
| 250 | 1.040 | 17.52 | 19.63 | 10.23 | 45.56 | 1.451 | 22.461 |
| 300 | 1.041 | 18.25 | 20.24 | 10.56 | 47.20 | 1.683 | 23.321 |
| 350 | 1.041 | 18.73 | 20.63 | 10.77 | 48.26 | 1.922 | 23.907 |
| 400 | 1.042 | 19.05 | 20.89 | 10.91 | 48.97 | 2.165 | 24.331 |
| 450 | 1.042 | 19.28 | 21.08 | 11.01 | 49.48 | 2.411 | 24.655 |
| 500 | 1.042 | 19.45 | 21.22 | 11.09 | 49.85 | 2.659 | 24.913 |
| 600 | 1.043 | 19.67 | 21.40 | 11.19 | 50.34 | 3.161 | 25.311 |
| 700 | 1.043 | 19.80 | 21.51 | 11.25 | 50.64 | 3.666 | 25.618 |
| 800 | 1.043 | 19.89 | 21.58 | 11.29 | 50.84 | 4.173 | 25.875 |
| 900 | 1.043 | 19.95 | 21.63 | 11.31 | 50.97 | 4.682 | 26.103 |
| 1000 | 1.043 | 20.00 | 21.67 | 11.33 | 51.07 | 5.192 | 26.311 |

Under 30 K the mesh is too coarse for the few modes that count.

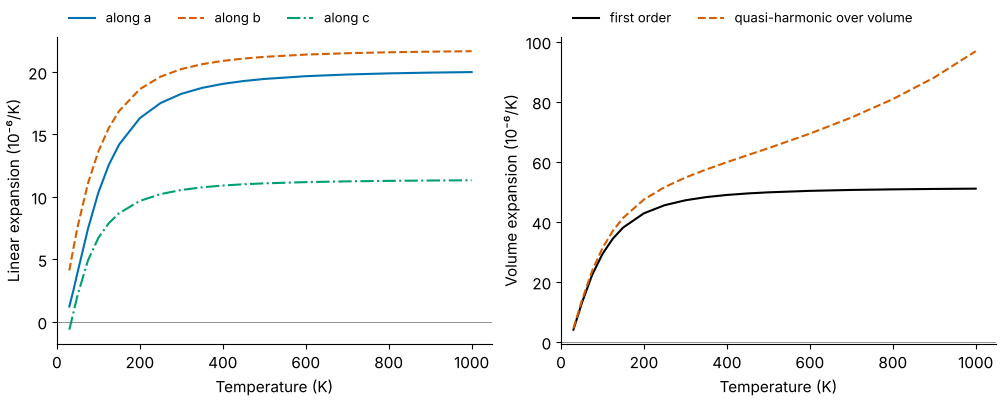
The coefficients of thermal expansion of S17, along the conventional cell's axes to first order (left) and of its volume (right). The quasi-harmonic curve ends where its least free energy leaves the volumes in the fit, or at 1,000 K.

#### The quasi-harmonic approximation over volume

At each of these volumes the cell's shape and the atoms were relaxed in the static potential, and the phonons were calculated again. Energies are in meV per atom, the static one being measured from the static minimum.

| Change (%) | Volume (Å³/atom) | Static energy | Static pressure (GPa) | Lowest mode (THz) | Mean (THz) | Phonons' free energy at 0 K | 300 K | 600 K | 900 K | In the fit |
| --- | --- | --- | --- | --- | --- | --- | --- | --- | --- | --- |
| −3.5 | 18.126 | 3.46 | 1.748 | 0.25 | 5.884 | 36.50 | −15.58 | −144.20 | −312.20 | yes |
| −2.0 | 18.407 | 1.09 | 0.955 | 0.29 | 5.787 | 35.90 | −16.85 | −146.56 | −315.68 | yes |
| −1.0 | 18.595 | 0.27 | 0.462 | 0.28 | 5.724 | 35.51 | −17.71 | −148.16 | −318.06 | yes |
| 0.0 | 18.783 | 0.00 | 0.000 | 0.28 | 5.662 | 35.12 | −18.58 | −149.80 | −320.49 | yes |
| 1.0 | 18.971 | 0.26 | −0.434 | 0.28 | 5.602 | 34.75 | −19.44 | −151.42 | −322.88 | yes |
| 2.0 | 19.159 | 1.01 | −0.849 | 0.28 | 5.542 | 34.38 | −20.36 | −153.15 | −325.45 | yes |
| 3.5 | 19.440 | 3.01 | −1.429 | 0.29 | 5.454 | 33.83 | −21.68 | −155.65 | −329.16 | yes |
| 5.0 | 19.722 | 6.00 | −1.965 | 0.28 | 5.360 | 33.25 | −23.23 | −158.59 | −333.52 | yes |
| 7.0 | 20.098 | 11.37 | −2.596 | 0.27 | 5.245 | 32.54 | −25.12 | −162.19 | −338.87 | yes |
| 9.5 | 20.567 | 19.98 | −3.253 | 0.27 | 5.111 | 31.71 | −27.55 | −166.85 | −345.81 | yes |

The static energy is fitted by a third-order Birch–Murnaghan curve, which gives the calculated pressures within 0.04 GPa, and the phonons' free energy by a parabola, which misses it at 300 K by at most 0.071 meV per atom. Their sum F is least at the equilibrium volume. There B = V·∂²F/∂V², α = (∂s/∂V)/B with s the entropy, and Cp = Cv + T·V·B·α².

| T (K) | Volume (Å³/atom) | B (GPa) | α volume (10⁻⁶/K) | The same to first order | Cp (J/(K mol of atoms)) |
| --- | --- | --- | --- | --- | --- |
| 0 | 18.9210 | 43.9 | 0.0 | 0.0 | 0.000 |
| 50 | 18.9247 | 43.7 | 13.7 | 12.9 | 7.368 |
| 75 | 18.9339 | 43.5 | 23.7 | 22.3 | 11.558 |
| 100 | 18.9467 | 43.2 | 31.3 | 29.3 | 14.751 |
| 125 | 18.9632 | 42.8 | 37.0 | 34.4 | 17.131 |
| 150 | 18.9815 | 42.5 | 41.4 | 38.1 | 18.890 |
| 200 | 19.0242 | 41.7 | 47.5 | 42.9 | 21.186 |
| 250 | 19.0712 | 40.9 | 51.6 | 45.6 | 22.538 |
| 300 | 19.1225 | 40.1 | 54.8 | 47.2 | 23.403 |
| 350 | 19.1762 | 39.3 | 57.4 | 48.3 | 24.001 |
| 400 | 19.2324 | 38.4 | 59.9 | 49.0 | 24.447 |
| 450 | 19.2910 | 37.6 | 62.2 | 49.5 | 24.803 |
| 500 | 19.3520 | 36.7 | 64.5 | 49.8 | 25.103 |
| 600 | 19.4821 | 34.9 | 69.4 | 50.3 | 25.620 |
| 700 | 19.6231 | 33.0 | 74.7 | 50.6 | 26.101 |
| 800 | 19.7763 | 31.1 | 80.9 | 50.8 | 26.602 |
| 900 | 19.9435 | 29.1 | 88.1 | 51.0 | 27.164 |
| 1000 | 20.1285 | 26.9 | 96.8 | 51.1 | 27.833 |

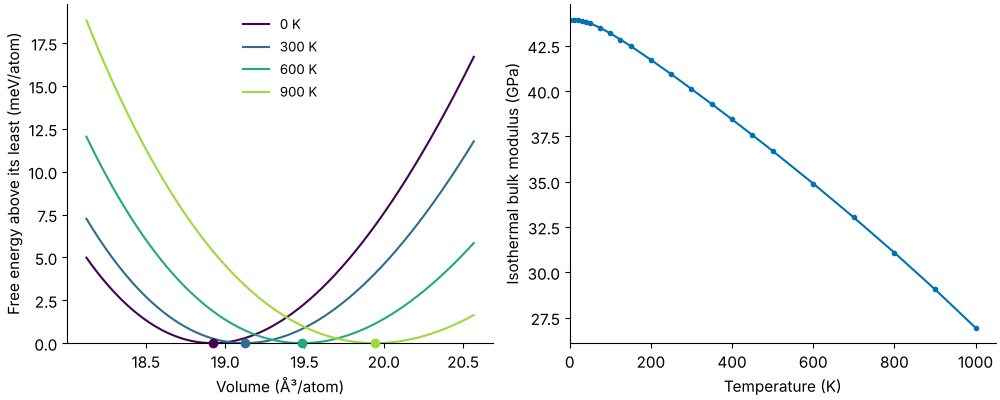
The fitted quasi-harmonic free energy of S17 against volume, each curve measured from its own lowest value, with a dot on each minimum that lies inside the range (left). The bulk modulus is the curvature at the minimum (right).

#### Error bars

The first-order calculation was repeated with a supercell of 960 atoms, a mesh of 12×4×4 and strains of ±1.0%. Its lowest mode is 0.31 THz. At 300 K the two runs give the following.

| Run | α along a (10⁻⁶/K) | along b | along c | α volume | γ = αBV/Cv | Static B (GPa) | Cp (J/(K mol of atoms)) | Entropy (J/(K mol of atoms)) |
| --- | --- | --- | --- | --- | --- | --- | --- | --- |
| Main | 18.25 | 20.24 | 10.56 | 47.20 | 1.04 | 44.67 | 23.32 | 33.09 |
| Repeated | 18.97 | 20.07 | 9.67 | 46.90 | 1.04 | 44.85 | 23.32 | 33.09 |

The fit over volume was repeated without an outer volume.

| Fit | B (GPa) | α volume (10⁻⁶/K) |
| --- | --- | --- |
| All volumes | 40.11 | 54.76 |
| Without the smallest | 40.21 | 54.69 |
| Without the largest | 39.92 | 55.20 |

| Value | Source | Arithmetic | Change |
| --- | --- | --- | --- |
| Volume expansion, first order (10⁻⁶/K) | supercell, mesh and strain | 46.90 − 47.20 | −0.30 |
| Volume expansion, first order (10⁻⁶/K) | the two theories | 54.76 − 47.20 | 7.56 |
| Volume expansion, quasi-harmonic over volume (10⁻⁶/K) | the two theories | 47.20 − 54.76 | −7.56 |
| Volume expansion, quasi-harmonic over volume (10⁻⁶/K) | the fit's range | 55.20 − 54.76 | 0.44 |
| Grüneisen parameter, αBV/Cv | supercell, mesh and strain | 1.04 − 1.04 | 0.00 |
| Grüneisen parameter, αBV/Cv | the two theories | 7.56 × 0.0221, which is BV/Cv in 10⁶ K | 0.17 |
| Cp (J/(K mol of atoms)) | supercell, mesh and strain | 23.32 − 23.32 | 0.00 |
| Cp (J/(K mol of atoms)) | the expansion's bar | 2 × 7.57/47.20 × 0.40, which is Cp − Cv | 0.13 |
| Vibrational entropy (J/(K mol of atoms)) | supercell, mesh and strain | 33.09 − 33.09 | 0.00 |
| Static bulk modulus (GPa) | supercell, mesh and strain | 44.85 − 44.67 | 0.18 |
| Bulk modulus, quasi-harmonic over volume (GPa) | the fit's range | 39.92 − 40.11 | −0.19 |

A value's bar is the root of the sum of the squares of its changes, and at least one in the last place that is printed.

### The polymorph's values

| At 300 K | Value | Error bar | The bar covers |
| --- | --- | --- | --- |
| Volume expansion, first order (10⁻⁶/K) | 47.2 | ±7.6 | supercell, mesh and strain; the two theories |
| Volume expansion, quasi-harmonic over volume (10⁻⁶/K) | 54.8 | ±7.6 | the two theories; the fit's range |
| Grüneisen parameter, αBV/Cv | 1.04 | ±0.17 | supercell, mesh and strain; the two theories |
| Cp (J/(K mol of atoms)) | 23.32 | ±0.13 | supercell, mesh and strain; the expansion's bar |
| Vibrational entropy (J/(K mol of atoms)) | 33.09 | ±0.01 | supercell, mesh and strain |
| Static bulk modulus (GPa) | 44.7 | ±0.2 | supercell, mesh and strain |
| Bulk modulus, quasi-harmonic over volume (GPa) | 40.1 | ±0.2 | the fit's range |
| Cp (J/(g K)) | 0.467 | ±0.003 | supercell, mesh and strain; the expansion's bar |
| Debye temperature of the hot limit, from the mean square frequency (K) | 403 | not calculated | nothing |

The linear expansion of S17 at 300 K, to first order and in 10⁻⁶/K, is:

| Run | Along a | Along b | Along c | Least principal value | Middle | Greatest |
| --- | --- | --- | --- | --- | --- | --- |
| Main | 18.3 | 20.2 | 10.6 | 3.1 | 20.2 | 23.8 |
| Repeated with other settings | 19.0 | 20.1 | 9.7 | 2.9 | 20.1 | 23.9 |

As a test, six supercells were drawn from the harmonic phonons' own distribution of displacements, with zero-point motion. This is the rms force that the harmonic constants miss in them, as a share of the whole, at the first of 100, 300 and 600 K where it passes 40%. The test's supercell is smaller than the phonons', and has harmonic constants of its own. A large share need not shift an element's mean frequency much.

| T (K) | All atoms of S17 | Li | Na | P | Cu | In |
| --- | --- | --- | --- | --- | --- | --- |
| 600 | 39% | 39% | 37% | 36% | 43% | 41% |

No bar covers anharmonicity beyond the quasi-harmonic level or the functional's error. For these phonons DFT's structure of S17 was relaxed afresh in the learned potential, which changed it by 0.8% in volume and up to 0.30 Å in an atom's place. The phonons are those of the result, which can differ from the search's structure too. For Cu in S17 43% of the rms force isn't harmonic at 600 K, so that element's motion is rough from there. No separate long-range electric term is added to the phonons, so the splitting of longitudinal from transverse optical modes is missing at Γ and rough near it. Values above room temperature assume that the phase survives. The electrons' heat capacity is left out.

## Thermal conductivity of the lattice of polymorph S17

The phonons here are calculated in the learned interatomic potential that was used for the structure search.

Phonons carry heat in two ways. Each mode travels as a particle until it is scattered, which gives κ = Σ c·v·v·τ/V from its heat capacity c, group velocity v and lifetime τ. Where branches lie closer together than their widths, heat also passes between them like a wave. That second part, the coherence, comes from the terms of the Green–Kubo formula that join two different branches at one wave vector, each weighted by a Lorentzian of their difference in frequency with the sum of their widths. It is negligible in simple crystals, but its share grows with temperature, and it can dominate in large or soft cells. Both need the modes' widths, and so the cubic part of the energy.

### Polymorph S17

The structure (48 atoms in the primitive cell) is at rest in the potential, and its harmonic constants come from a supercell of 2160 atoms.

#### How anharmonic it is

Six supercells were drawn at each temperature from the harmonic phonons' own distribution of displacements, with zero-point motion and without modes under 0.3 THz. The measure is the rms of the force that the harmonic constants miss, over the rms of the whole force. The test's supercell is smaller than the phonons', and has harmonic constants of its own. Perturbation theory is taken here to be rough where that passes 0.4.

| T (K) | All atoms | Li | Na | P | Cu | In |
| --- | --- | --- | --- | --- | --- | --- |
| 100 | 0.199 | 0.225 | 0.193 | 0.189 | 0.221 | 0.177 |
| 300 | 0.297 | 0.283 | 0.271 | 0.277 | 0.316 | 0.323 |
| 600 | 0.392 | 0.395 | 0.373 | 0.359 | 0.428 | 0.409 |

#### Third-order force constants

Each atom of the primitive cell was moved by ±0.03 Å along each axis, together with each atom within 5.64 Å of it, in a supercell of 192 atoms. That took 68,616 supercells. From the force F on a third atom, Φ = −[F(+,+) − F(+,−) − F(−,+) + F(−,−)]/(4h²), where h is the step. The constants were kept for the 37,074 ordered sets of three atoms, the first in the primitive cell, that all lie within that range of one another. They should not depend on the order of the three, and averaging over the orders changed them by 1.69%. They should also sum to zero over any one atom, since moving the whole crystal costs nothing. The cut-off breaks that rule slightly, and restoring it changed them by 1.56%.

#### Widths

A mode decays into two others, or merges with one, at a rate given by the golden rule, and its width is that rate over 2π. The sum runs over a mesh of 90 wave vectors, of which 30 are distinct, with tetrahedra for the conservation of energy. Natural isotopes add a width that doesn't depend on temperature. Widths here are full widths in THz, and a lifetime is τ = 1/(2π × width). These are the optical modes at Γ. The rule fails for a mode that is wider than its frequency, and overstates the isotopes' width in a flat branch. No separate long-range electric term is added to the phonons, so the splitting of longitudinal from transverse optical modes is missing at Γ and rough near it.

| Mode | THz | Width at 100 K | 300 K | 600 K | From isotopes | Lifetime at 300 K (ps) |
| --- | --- | --- | --- | --- | --- | --- |
| 4 | 0.95 | 0.0554 | 0.1800 | 0.3630 | 0.0001 | 0.884 |
| 5 | 0.98 | 0.0055 | 0.0229 | 0.0484 | 0.0000 | 6.95 |
| 6 | 1.17 | 0.0103 | 0.0372 | 0.0761 | 0.0000 | 4.27 |
| 7 | 1.22 | 0.0119 | 0.0422 | 0.0860 | 0.0000 | 3.77 |
| 8 | 1.27 | 0.0586 | 0.1801 | 0.3616 | 0.0000 | 0.884 |
| 9 | 1.36 | 0.0374 | 0.1168 | 0.2348 | 0.0000 | 1.36 |
| 10 | 1.38 | 0.0128 | 0.0462 | 0.0945 | 0.0000 | 3.45 |
| 11 | 1.47 | 0.0254 | 0.0833 | 0.1685 | 0.0000 | 1.91 |
| 12 | 1.48 | 0.0122 | 0.0436 | 0.0889 | 0.0000 | 3.65 |
| 13 | 1.53 | 0.0110 | 0.0388 | 0.0792 | 0.0000 | 4.10 |
| 14 | 1.65 | 0.0505 | 0.1645 | 0.3323 | 0.0002 | 0.966 |
| 15 | 1.66 | 0.0500 | 0.1608 | 0.3243 | 0.0000 | 0.990 |
| 16 | 1.81 | 0.0134 | 0.0490 | 0.1003 | 0.0001 | 3.24 |
| 17 | 1.84 | 0.0210 | 0.0723 | 0.1470 | 0.0002 | 2.20 |
| 18 | 1.85 | 0.0293 | 0.0993 | 0.2013 | 0.0002 | 1.60 |
| 19 | 1.87 | 0.0218 | 0.0744 | 0.1509 | 0.0001 | 2.14 |
| 20 | 1.92 | 0.0338 | 0.1130 | 0.2295 | 0.0001 | 1.41 |
| 21 | 2.05 | 0.0177 | 0.0620 | 0.1265 | 0.0001 | 2.57 |
| 22 | 2.20 | 0.0305 | 0.1023 | 0.2073 | 0.0001 | 1.55 |
| 23 | 2.21 | 0.0221 | 0.0775 | 0.1582 | 0.0001 | 2.05 |
| 24 | 2.25 | 0.0300 | 0.0994 | 0.2014 | 0.0005 | 1.59 |
| 25 | 2.28 | 0.0155 | 0.0547 | 0.1116 | 0.0027 | 2.77 |
| 26 | 2.33 | 0.0199 | 0.0671 | 0.1365 | 0.0002 | 2.36 |
| 27 | 2.35 | 0.0230 | 0.0841 | 0.1721 | 0.0003 | 1.88 |
| 28 | 2.48 | 0.0231 | 0.0793 | 0.1616 | 0.0006 | 1.99 |
| 29 | 2.51 | 0.0322 | 0.1078 | 0.2187 | 0.0003 | 1.47 |
| 30 | 2.55 | 0.0255 | 0.0996 | 0.2085 | 0.0006 | 1.59 |
| 31 | 2.64 | 0.0233 | 0.0835 | 0.1711 | 0.0004 | 1.90 |
| 32 | 2.67 | 0.0328 | 0.1109 | 0.2254 | 0.0009 | 1.42 |
| 33 | 2.72 | 0.0456 | 0.1455 | 0.2933 | 0.0003 | 1.09 |
| 34 | 2.77 | 0.0302 | 0.1038 | 0.2118 | 0.0004 | 1.53 |
| 35 | 2.78 | 0.0295 | 0.1036 | 0.2116 | 0.0005 | 1.53 |
| 36 | 2.85 | 0.0591 | 0.1936 | 0.3909 | 0.0002 | 0.821 |
| 37 | 2.91 | 0.0263 | 0.0888 | 0.1801 | 0.0013 | 1.77 |
| 38 | 2.92 | 0.0384 | 0.1345 | 0.2738 | 0.0004 | 1.18 |
| 39 | 2.92 | 0.0347 | 0.1176 | 0.2387 | 0.0003 | 1.35 |
| 40 | 2.95 | 0.0275 | 0.0971 | 0.1980 | 0.0003 | 1.63 |
| 41 | 3.06 | 0.0654 | 0.2193 | 0.4452 | 0.0012 | 0.722 |
| 42 | 3.13 | 0.0579 | 0.1832 | 0.3692 | 0.0017 | 0.861 |
| 43 | 3.14 | 0.0468 | 0.1546 | 0.3128 | 0.0003 | 1.03 |
| 44 | 3.17 | 0.0305 | 0.1029 | 0.2090 | 0.0006 | 1.54 |
| 45 | 3.28 | 0.0421 | 0.1373 | 0.2774 | 0.0003 | 1.16 |
| 46 | 3.35 | 0.0372 | 0.1355 | 0.2778 | 0.0025 | 1.15 |
| 47 | 3.36 | 0.0473 | 0.1558 | 0.3160 | 0.0005 | 1.02 |
| 48 | 3.42 | 0.0439 | 0.1414 | 0.2853 | 0.0004 | 1.12 |
| 49 | 3.44 | 0.0356 | 0.1157 | 0.2337 | 0.0004 | 1.37 |
| 50 | 3.48 | 0.0349 | 0.1152 | 0.2337 | 0.0007 | 1.37 |
| 51 | 3.49 | 0.0454 | 0.1708 | 0.3506 | 0.0009 | 0.927 |
| 52 | 3.55 | 0.0341 | 0.1237 | 0.2533 | 0.0004 | 1.28 |
| 53 | 3.59 | 0.0344 | 0.1110 | 0.2242 | 0.0006 | 1.43 |
| 54 | 3.67 | 0.0506 | 0.1624 | 0.3279 | 0.0004 | 0.978 |
| 55 | 3.79 | 0.0282 | 0.1095 | 0.2262 | 0.0003 | 1.45 |
| 56 | 3.85 | 0.0658 | 0.2052 | 0.4131 | 0.0002 | 0.775 |
| 57 | 3.90 | 0.0678 | 0.2136 | 0.4306 | 0.0006 | 0.743 |
| 58 | 3.90 | 0.0391 | 0.1373 | 0.2800 | 0.0002 | 1.16 |
| 59 | 3.97 | 0.0616 | 0.1963 | 0.3963 | 0.0007 | 0.808 |
| 60 | 4.04 | 0.0543 | 0.2084 | 0.4322 | 0.0021 | 0.756 |
| 61 | 4.11 | 0.0433 | 0.1466 | 0.2983 | 0.0005 | 1.08 |
| 62 | 4.19 | 0.0588 | 0.1895 | 0.3830 | 0.0011 | 0.835 |
| 63 | 4.26 | 0.0603 | 0.1961 | 0.3971 | 0.0003 | 0.810 |
| 64 | 4.36 | 0.0368 | 0.1193 | 0.2414 | 0.0010 | 1.32 |
| 65 | 4.38 | 0.0322 | 0.1190 | 0.2446 | 0.0000 | 1.34 |
| 66 | 4.40 | 0.0611 | 0.1956 | 0.3954 | 0.0006 | 0.811 |
| 67 | 4.47 | 0.0426 | 0.1587 | 0.3262 | 0.0017 | 0.992 |
| 68 | 4.49 | 0.0543 | 0.1994 | 0.4106 | 0.0002 | 0.797 |
| 69 | 4.53 | 0.0797 | 0.2435 | 0.4893 | 0.0002 | 0.653 |
| 70 | 4.60 | 0.0781 | 0.2648 | 0.5390 | 0.0013 | 0.598 |
| 71 | 4.69 | 0.0662 | 0.2084 | 0.4202 | 0.0015 | 0.758 |
| 72 | 4.80 | 0.2143 | 0.6708 | 1.3522 | 0.0011 | 0.237 |
| 73 | 4.81 | 0.0550 | 0.1737 | 0.3504 | 0.0017 | 0.908 |
| 74 | 4.87 | 0.0901 | 0.2717 | 0.5449 | 0.0008 | 0.584 |
| 75 | 4.92 | 0.0379 | 0.1268 | 0.2577 | 0.0004 | 1.25 |
| 76 | 4.98 | 0.0932 | 0.2894 | 0.5825 | 0.0005 | 0.549 |
| 77 | 5.01 | 0.0569 | 0.1718 | 0.3449 | 0.0002 | 0.925 |
| 78 | 5.05 | 0.0376 | 0.1216 | 0.2467 | 0.0162 | 1.15 |
| 79 | 5.10 | 0.0660 | 0.2140 | 0.4337 | 0.0011 | 0.740 |
| 80 | 5.22 | 0.0576 | 0.1801 | 0.3632 | 0.0004 | 0.882 |
| 81 | 5.33 | 0.0555 | 0.1735 | 0.3497 | 0.0018 | 0.908 |
| 82 | 5.39 | 0.0773 | 0.2426 | 0.4897 | 0.0003 | 0.655 |
| 83 | 5.48 | 0.0902 | 0.2748 | 0.5524 | 0.0028 | 0.573 |
| 84 | 5.53 | 0.0658 | 0.2010 | 0.4044 | 0.0014 | 0.786 |
| 85 | 5.60 | 0.0856 | 0.2567 | 0.5150 | 0.0024 | 0.614 |
| 86 | 5.64 | 0.0675 | 0.2048 | 0.4116 | 0.0017 | 0.771 |
| 87 | 5.70 | 0.0569 | 0.1724 | 0.3462 | 0.0007 | 0.919 |
| 88 | 5.78 | 0.0602 | 0.1790 | 0.3585 | 0.1339 | 0.509 |
| 89 | 5.85 | 0.0704 | 0.2143 | 0.4308 | 0.0004 | 0.742 |
| 90 | 6.05 | 0.0781 | 0.2451 | 0.4943 | 0.0007 | 0.648 |
| 91 | 6.24 | 0.0734 | 0.2386 | 0.4846 | 0.0343 | 0.583 |
| 92 | 6.33 | 0.0822 | 0.2432 | 0.4872 | 0.0692 | 0.509 |
| 93 | 6.43 | 0.0784 | 0.2301 | 0.4609 | 0.0004 | 0.691 |
| 94 | 6.49 | 0.0645 | 0.1985 | 0.4000 | 0.0115 | 0.758 |
| 95 | 6.81 | 0.1107 | 0.3408 | 0.6857 | 0.0147 | 0.448 |
| 96 | 6.87 | 0.2245 | 0.6341 | 1.2635 | 0.0008 | 0.251 |
| 97 | 6.93 | 0.2062 | 0.5657 | 1.1232 | 0.0068 | 0.278 |
| 98 | 7.15 | 0.0730 | 0.2175 | 0.4367 | 0.8762 | 0.146 |
| 99 | 7.44 | 0.0971 | 0.3232 | 0.6586 | 0.2433 | 0.281 |
| 100 | 7.55 | 0.0965 | 0.3036 | 0.6141 | 0.0051 | 0.516 |
| 101 | 7.63 | 0.0756 | 0.2038 | 0.4032 | 0.0000 | 0.781 |
| 102 | 7.77 | 0.1878 | 0.4875 | 0.9609 | 0.0008 | 0.326 |
| 103 | 7.93 | 0.0916 | 0.2513 | 0.4992 | 0.0537 | 0.522 |
| 104 | 7.97 | 0.0715 | 0.2047 | 0.4087 | 0.1542 | 0.443 |
| 105 | 8.08 | 0.0478 | 0.1199 | 0.2353 | 0.0006 | 1.32 |
| 106 | 8.09 | 0.0917 | 0.2516 | 0.5002 | 0.0144 | 0.598 |
| 107 | 8.14 | 0.0901 | 0.2498 | 0.4964 | 0.0508 | 0.530 |
| 108 | 8.21 | 0.1287 | 0.3482 | 0.6911 | 0.0045 | 0.451 |
| 109 | 8.32 | 0.0966 | 0.2527 | 0.4990 | 0.0002 | 0.629 |
| 110 | 8.38 | 0.0653 | 0.1937 | 0.3889 | 0.4315 | 0.255 |
| 111 | 8.42 | 0.0619 | 0.1554 | 0.3050 | 0.0002 | 1.02 |
| 112 | 8.51 | 0.1279 | 0.3475 | 0.6896 | 0.0006 | 0.457 |
| 113 | 8.55 | 0.1239 | 0.3214 | 0.6337 | 0.0007 | 0.494 |
| 114 | 8.57 | 0.1034 | 0.2629 | 0.5164 | 0.0012 | 0.603 |
| 115 | 8.60 | 0.1177 | 0.3567 | 0.7166 | 0.1116 | 0.340 |
| 116 | 8.65 | 0.1543 | 0.4003 | 0.7902 | 0.1673 | 0.280 |
| 117 | 8.69 | 0.0905 | 0.2426 | 0.4806 | 0.0130 | 0.623 |
| 118 | 9.02 | 0.0768 | 0.2021 | 0.3991 | 0.0285 | 0.690 |
| 119 | 9.06 | 0.0927 | 0.2524 | 0.5008 | 0.0072 | 0.613 |
| 120 | 9.17 | 0.1327 | 0.3652 | 0.7253 | 0.1256 | 0.324 |
| 121 | 9.20 | 0.1243 | 0.3437 | 0.6836 | 0.4238 | 0.207 |
| 122 | 9.29 | 0.1126 | 0.3041 | 0.6029 | 0.1357 | 0.362 |
| 123 | 9.32 | 0.1144 | 0.3008 | 0.5945 | 0.0732 | 0.426 |
| 124 | 9.49 | 0.1058 | 0.2707 | 0.5334 | 0.4589 | 0.218 |
| 125 | 9.62 | 0.1487 | 0.3580 | 0.6991 | 0.0935 | 0.352 |
| 126 | 9.68 | 0.1431 | 0.3403 | 0.6625 | 0.2102 | 0.289 |
| 127 | 9.91 | 0.1150 | 0.2758 | 0.5377 | 0.0749 | 0.454 |
| 128 | 10.03 | 0.1403 | 0.3979 | 0.7952 | 0.0424 | 0.361 |
| 129 | 10.06 | 0.1572 | 0.4151 | 0.8213 | 1.4705 | 0.0844 |
| 130 | 10.18 | 0.0966 | 0.2609 | 0.5165 | 0.0061 | 0.596 |
| 131 | 10.62 | 0.0811 | 0.1853 | 0.3586 | 0.0092 | 0.818 |
| 132 | 10.72 | 0.1888 | 0.6092 | 1.2396 | 0.2276 | 0.190 |
| 133 | 10.76 | 0.3960 | 1.0508 | 2.0704 | 0.0281 | 0.148 |
| 134 | 11.00 | 0.1956 | 0.6079 | 1.2306 | the rule fails | none |
| 135 | 11.09 | 0.1509 | 0.3627 | 0.7072 | the rule fails | none |
| 136 | 11.15 | 0.0960 | 0.2280 | 0.4428 | 0.3601 | 0.271 |
| 137 | 11.43 | 0.1863 | 0.4574 | 0.8954 | 0.8096 | 0.126 |
| 138 | 11.53 | 0.0636 | 0.1523 | 0.2960 | 0.0259 | 0.893 |
| 139 | 11.61 | 0.1181 | 0.2778 | 0.5387 | the rule fails | none |
| 140 | 12.06 | 0.1196 | 0.2613 | 0.5011 | 0.0000 | 0.609 |
| 141 | 12.24 | 0.0845 | 0.1848 | 0.3544 | the rule fails | none |
| 142 | 12.60 | 0.1959 | 0.4394 | 0.8448 | the rule fails | none |
| 143 | 13.31 | 0.2577 | 0.5777 | 1.1093 | the rule fails | none |
| 144 | 13.48 | 0.1242 | 0.2761 | 0.5294 | the rule fails | none |

Over the whole mesh at 300 K, with the branches numbered by frequency and the means weighted by heat capacity:

| Branch | Mean THz | Heat capacity (kJ/(m³ K)) | Mean speed (km/s) | Mean width (THz) | Particle conductivity (mW/(m K)) |
| --- | --- | --- | --- | --- | --- |
| 1 | 0.64 | 15.1 | 0.542 | 0.0753 | 19.1 |
| 2 | 0.80 | 15.1 | 0.574 | 0.0528 | 50.9 |
| 3 | 0.97 | 15.1 | 0.470 | 0.0973 | 4.1 |
| 4 | 1.14 | 15.3 | 0.399 | 0.0627 | 6.1 |
| 5 | 1.23 | 15.3 | 0.401 | 0.0833 | 8.1 |
| 6 | 1.33 | 15.3 | 0.431 | 0.0780 | 5.5 |
| 7 | 1.43 | 15.2 | 0.424 | 0.0838 | 3.6 |
| 8 | 1.54 | 15.2 | 0.486 | 0.0682 | 3.8 |
| 9 | 1.63 | 15.2 | 0.452 | 0.0830 | 3.1 |
| 10 | 1.68 | 15.2 | 0.503 | 0.1089 | 3.1 |
| 11 | 1.76 | 15.2 | 0.497 | 0.0865 | 3.4 |
| 12 | 1.82 | 15.2 | 0.502 | 0.0850 | 3.4 |
| 13 | 1.89 | 15.2 | 0.544 | 0.0843 | 4.3 |
| 14 | 1.95 | 15.2 | 0.569 | 0.0895 | 5.0 |
| 15 | 2.02 | 15.2 | 0.508 | 0.0868 | 3.8 |
| 16 | 2.08 | 15.2 | 0.481 | 0.0859 | 3.4 |
| 17 | 2.13 | 15.2 | 0.526 | 0.0749 | 4.8 |
| 18 | 2.18 | 15.2 | 0.480 | 0.0920 | 3.7 |
| 19 | 2.22 | 15.2 | 0.495 | 0.0911 | 4.4 |
| 20 | 2.28 | 15.1 | 0.487 | 0.0869 | 3.2 |
| 21 | 2.34 | 15.1 | 0.467 | 0.0832 | 3.6 |
| 22 | 2.39 | 15.1 | 0.434 | 0.0883 | 2.5 |
| 23 | 2.44 | 15.1 | 0.402 | 0.0818 | 2.4 |
| 24 | 2.49 | 15.1 | 0.398 | 0.0997 | 2.2 |
| 25 | 2.53 | 15.1 | 0.318 | 0.0894 | 1.7 |
| 26 | 2.57 | 15.1 | 0.456 | 0.0942 | 3.6 |
| 27 | 2.62 | 15.1 | 0.288 | 0.1092 | 0.9 |
| 28 | 2.67 | 15.1 | 0.328 | 0.0970 | 1.3 |
| 29 | 2.72 | 15.1 | 0.395 | 0.1224 | 2.4 |
| 30 | 2.76 | 15.1 | 0.425 | 0.1176 | 2.9 |
| 31 | 2.83 | 15.1 | 0.430 | 0.1088 | 2.2 |
| 32 | 2.88 | 15.0 | 0.403 | 0.1024 | 2.1 |
| 33 | 2.94 | 15.0 | 0.246 | 0.1442 | 0.6 |
| 34 | 2.99 | 15.0 | 0.290 | 0.1278 | 1.0 |
| 35 | 3.04 | 15.0 | 0.433 | 0.1169 | 1.6 |
| 36 | 3.08 | 15.0 | 0.345 | 0.1344 | 1.1 |
| 37 | 3.11 | 15.0 | 0.364 | 0.1240 | 1.0 |
| 38 | 3.15 | 15.0 | 0.358 | 0.1322 | 1.0 |
| 39 | 3.20 | 15.0 | 0.275 | 0.1237 | 0.6 |
| 40 | 3.26 | 15.0 | 0.483 | 0.1304 | 2.0 |
| 41 | 3.30 | 15.0 | 0.472 | 0.1414 | 2.1 |
| 42 | 3.35 | 15.0 | 0.325 | 0.1466 | 1.0 |
| 43 | 3.38 | 14.9 | 0.317 | 0.1384 | 1.0 |
| 44 | 3.42 | 14.9 | 0.385 | 0.1419 | 1.4 |
| 45 | 3.46 | 14.9 | 0.344 | 0.1272 | 1.0 |
| 46 | 3.50 | 14.9 | 0.282 | 0.1313 | 0.7 |
| 47 | 3.57 | 14.9 | 0.256 | 0.1333 | 0.5 |
| 48 | 3.60 | 14.9 | 0.267 | 0.1440 | 0.7 |
| 49 | 3.64 | 14.9 | 0.295 | 0.1631 | 0.6 |
| 50 | 3.68 | 14.9 | 0.294 | 0.1507 | 0.6 |
| 51 | 3.72 | 14.9 | 0.376 | 0.1572 | 1.4 |
| 52 | 3.77 | 14.9 | 0.312 | 0.1534 | 0.8 |
| 53 | 3.83 | 14.8 | 0.291 | 0.1644 | 0.7 |
| 54 | 3.87 | 14.8 | 0.300 | 0.1691 | 0.6 |
| 55 | 3.94 | 14.8 | 0.257 | 0.1726 | 0.4 |
| 56 | 3.98 | 14.8 | 0.303 | 0.1813 | 0.5 |
| 57 | 4.03 | 14.8 | 0.286 | 0.1780 | 0.6 |
| 58 | 4.09 | 14.8 | 0.324 | 0.1805 | 0.6 |
| 59 | 4.13 | 14.8 | 0.315 | 0.1861 | 0.6 |
| 60 | 4.18 | 14.8 | 0.255 | 0.2036 | 0.4 |
| 61 | 4.23 | 14.7 | 0.337 | 0.2212 | 0.5 |
| 62 | 4.31 | 14.7 | 0.297 | 0.1956 | 0.5 |
| 63 | 4.37 | 14.7 | 0.213 | 0.1732 | 0.3 |
| 64 | 4.42 | 14.7 | 0.241 | 0.1795 | 0.4 |
| 65 | 4.47 | 14.7 | 0.198 | 0.1996 | 0.2 |
| 66 | 4.53 | 14.7 | 0.202 | 0.2036 | 0.2 |
| 67 | 4.59 | 14.6 | 0.314 | 0.2263 | 0.4 |
| 68 | 4.63 | 14.6 | 0.342 | 0.2079 | 0.7 |
| 69 | 4.67 | 14.6 | 0.269 | 0.2329 | 0.3 |
| 70 | 4.72 | 14.6 | 0.202 | 0.2059 | 0.2 |
| 71 | 4.79 | 14.6 | 0.259 | 0.2108 | 0.4 |
| 72 | 4.83 | 14.6 | 0.149 | 0.2727 | 0.1 |
| 73 | 4.87 | 14.6 | 0.141 | 0.2312 | 0.1 |
| 74 | 4.94 | 14.5 | 0.243 | 0.1936 | 0.4 |
| 75 | 4.99 | 14.5 | 0.138 | 0.1705 | 0.1 |
| 76 | 5.05 | 14.5 | 0.198 | 0.2052 | 0.2 |
| 77 | 5.08 | 14.5 | 0.201 | 0.1858 | 0.3 |
| 78 | 5.11 | 14.5 | 0.192 | 0.1784 | 0.2 |
| 79 | 5.18 | 14.5 | 0.170 | 0.1974 | 0.2 |
| 80 | 5.25 | 14.4 | 0.165 | 0.2133 | 0.1 |
| 81 | 5.34 | 14.4 | 0.130 | 0.2744 | 0.1 |
| 82 | 5.42 | 14.4 | 0.134 | 0.2959 | 0.1 |
| 83 | 5.52 | 14.4 | 0.235 | 0.2339 | 0.3 |
| 84 | 5.57 | 14.3 | 0.138 | 0.2564 | 0.1 |
| 85 | 5.63 | 14.3 | 0.212 | 0.2624 | 0.2 |
| 86 | 5.72 | 14.3 | 0.271 | 0.1997 | 0.6 |
| 87 | 5.78 | 14.3 | 0.223 | 0.1886 | 0.2 |
| 88 | 5.95 | 14.2 | 0.417 | 0.2676 | 0.8 |
| 89 | 6.03 | 14.2 | 0.332 | 0.2480 | 0.5 |
| 90 | 6.12 | 14.1 | 0.246 | 0.2547 | 0.3 |
| 91 | 6.22 | 14.1 | 0.102 | 0.2393 | 0.0 |
| 92 | 6.30 | 14.1 | 0.127 | 0.2570 | 0.1 |
| 93 | 6.50 | 14.0 | 0.465 | 0.2164 | 1.4 |
| 94 | 6.59 | 14.0 | 0.384 | 0.2296 | 0.9 |
| 95 | 6.80 | 13.9 | 0.140 | 0.4094 | 0.0 |
| 96 | 6.89 | 13.9 | 0.250 | 0.4229 | 0.2 |
| 97 | 7.03 | 13.8 | 0.264 | 0.4483 | 0.2 |
| 98 | 7.22 | 13.7 | 0.294 | 1.4996 | 0.2 |
| 99 | 7.48 | 13.6 | 0.198 | 0.6206 | 0.1 |
| 100 | 7.54 | 13.6 | 0.367 | 0.5917 | 0.5 |
| 101 | 7.69 | 13.5 | 0.377 | 0.2959 | 0.5 |
| 102 | 7.86 | 13.4 | 0.289 | 0.3779 | 0.5 |
| 103 | 7.93 | 13.4 | 0.202 | 0.4058 | 0.2 |
| 104 | 8.02 | 13.4 | 0.119 | 0.3036 | 0.0 |
| 105 | 8.13 | 13.3 | 0.127 | 0.2869 | 0.1 |
| 106 | 8.19 | 13.3 | 0.174 | 0.2497 | 0.2 |
| 107 | 8.24 | 13.3 | 0.110 | 0.3414 | 0.0 |
| 108 | 8.28 | 13.3 | 0.211 | 0.3458 | 0.3 |
| 109 | 8.34 | 13.2 | 0.096 | 0.4283 | 0.0 |
| 110 | 8.41 | 13.2 | 0.120 | 0.4606 | 0.1 |
| 111 | 8.49 | 13.2 | 0.296 | 0.2698 | 0.3 |
| 112 | 8.53 | 13.1 | 0.161 | 0.2668 | 0.1 |
| 113 | 8.65 | 13.1 | 0.218 | 0.2458 | 0.2 |
| 114 | 8.69 | 13.1 | 0.209 | 0.2977 | 0.1 |
| 115 | 8.80 | 13.0 | 0.341 | 0.2641 | 0.5 |
| 116 | 8.85 | 13.0 | 0.410 | 0.2778 | 0.8 |
| 117 | 8.97 | 12.9 | 0.325 | 0.1988 | 0.6 |
| 118 | 9.11 | 12.9 | 0.331 | 0.2864 | 0.5 |
| 119 | 9.17 | 12.8 | 0.359 | 0.2431 | 0.6 |
| 120 | 9.26 | 12.8 | 0.264 | 0.3037 | 0.3 |
| 121 | 9.37 | 12.7 | 0.282 | 0.3446 | 0.3 |
| 122 | 9.44 | 12.7 | 0.399 | 0.3617 | 0.5 |
| 123 | 9.51 | 12.7 | 0.330 | 0.3587 | 0.4 |
| 124 | 9.61 | 12.6 | 0.373 | 0.4355 | 0.5 |
| 125 | 9.67 | 12.6 | 0.221 | 2.2491 | 0.2 |
| 126 | 9.74 | 12.6 | 0.223 | 0.7785 | 0.1 |
| 127 | 9.93 | 12.5 | 0.170 | 0.4246 | 0.1 |
| 128 | 10.05 | 12.4 | 0.261 | 0.4573 | 0.3 |
| 129 | 10.15 | 12.4 | 0.170 | 1.0674 | 0.1 |
| 130 | 10.32 | 12.3 | 0.282 | 0.3511 | 0.2 |
| 131 | 10.63 | 12.1 | 0.271 | 0.2459 | 0.5 |
| 132 | 10.82 | 12.0 | 0.117 | 1.6017 | 0.0 |
| 133 | 10.85 | 12.0 | 0.176 | 1.1482 | 0.0 |
| 134 | 10.96 | 11.9 | 0.042 | the rule fails | 0.0 |
| 135 | 11.07 | 11.9 | 0.186 | the rule fails | 0.1 |
| 136 | 11.24 | 11.8 | 0.161 | 0.8032 | 0.0 |
| 137 | 11.43 | 11.7 | 0.200 | 1.2397 | 0.7 |
| 138 | 11.53 | 11.6 | 0.180 | 1.0006 | 0.3 |
| 139 | 11.66 | 11.5 | 0.097 | the rule fails | 0.0 |
| 140 | 12.14 | 11.3 | 0.096 | 2.3978 | 0.0 |
| 141 | 12.28 | 11.2 | 0.111 | the rule fails | 0.0 |
| 142 | 12.67 | 11.0 | 0.100 | the rule fails | 0.0 |
| 143 | 13.28 | 10.7 | 0.042 | the rule fails | 0.0 |
| 144 | 13.49 | 10.5 | 0.029 | the rule fails | 0.0 |

The heat capacity comes to 2.03 MJ/(m³ K), and the last column to 0.223 W/(m K). The mean mode moves at 0.30 km/s. Weighted by the particle conductivity, the median speed is 0.97 km/s, the median lifetime 2.4 ps and the median mean free path 2.2 nm.

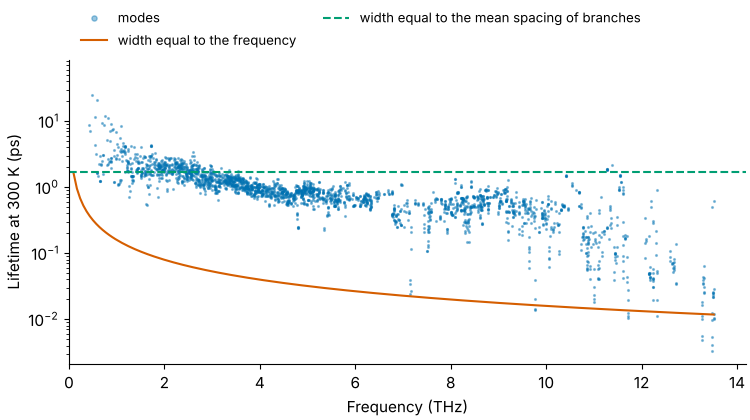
The lifetimes at 300 K of 2,500 modes of S17, picked at random from the mesh's distinct wave vectors. Modes below the dashed line overlap their neighbours, as do some above it where branches crowd. Below the solid line a mode would hardly oscillate, and 16 of those drawn lie there. The short lifetimes in flat branches from 11.0 THz up are probably artefacts of the rule for isotopes, which fails there.

#### The conductivity

Conductivities are in W/(m K). x, y and z are the Cartesian axes in which the conventional cell's unit vectors are a = (−1.000, 0.000, 0.000), b = (0.000, 1.000, 0.000), c = (0.096, 0.000, −0.995).

| T (K) | xx | yy | zz | yz | xz | xy | Mean as particles | Mean between branches | Mean in total | Width ÷ frequency, capped at 100%, mean by heat capacity |
| --- | --- | --- | --- | --- | --- | --- | --- | --- | --- | --- |
| 50 | 1.193 | 2.508 | 1.120 | 0.000 | 0.178 | 0.000 | 1.556 | 0.051 | 1.607 | 0.6% |
| 100 | 0.543 | 1.451 | 0.480 | 0.000 | 0.068 | 0.000 | 0.690 | 0.135 | 0.825 | 1.3% |
| 150 | 0.420 | 1.113 | 0.366 | 0.000 | 0.047 | 0.000 | 0.449 | 0.185 | 0.633 | 2.0% |
| 200 | 0.375 | 0.942 | 0.326 | 0.000 | 0.038 | 0.000 | 0.334 | 0.213 | 0.548 | 2.7% |
| 300 | 0.342 | 0.762 | 0.296 | 0.000 | 0.030 | 0.000 | 0.223 | 0.244 | 0.467 | 4.1% |
| 400 | 0.330 | 0.666 | 0.286 | 0.000 | 0.027 | 0.000 | 0.167 | 0.260 | 0.427 | 5.4% |
| 500 | 0.326 | 0.605 | 0.282 | 0.000 | 0.025 | 0.000 | 0.134 | 0.270 | 0.404 | 6.8% |
| 600 | 0.324 | 0.562 | 0.280 | 0.000 | 0.024 | 0.000 | 0.112 | 0.277 | 0.389 | 8.1% |
| 750 | 0.323 | 0.517 | 0.280 | 0.000 | 0.023 | 0.000 | 0.090 | 0.284 | 0.373 | 10.2% |
| 900 | 0.323 | 0.485 | 0.281 | 0.000 | 0.023 | 0.000 | 0.075 | 0.288 | 0.363 | 12.2% |

At 300 K the principal values are 0.281, 0.357 and 0.762, and the terms between branches give 52% of the mean. From 300 to 600 K the mean goes as T to the power −0.26, where particles with a classical heat capacity would give −1. The value at 50 K hangs on few modes, and is the least sure.

With the heat capacity C, the mean conductivity gives the diffusivity κ/C, which sets how fast a change of temperature spreads, and the effusivity √(κC), which sets how much heat a surface takes up.

| T (K) | κ (W/(m K)) | C (MJ/(m³ K)) | Diffusivity (mm²/s) | Effusivity (W √s/(m² K)) |
| --- | --- | --- | --- | --- |
| 100 | 0.825 | 1.29 | 0.639 | 1030 |
| 300 | 0.467 | 2.03 | 0.230 | 970 |
| 600 | 0.389 | 2.16 | 0.180 | 920 |

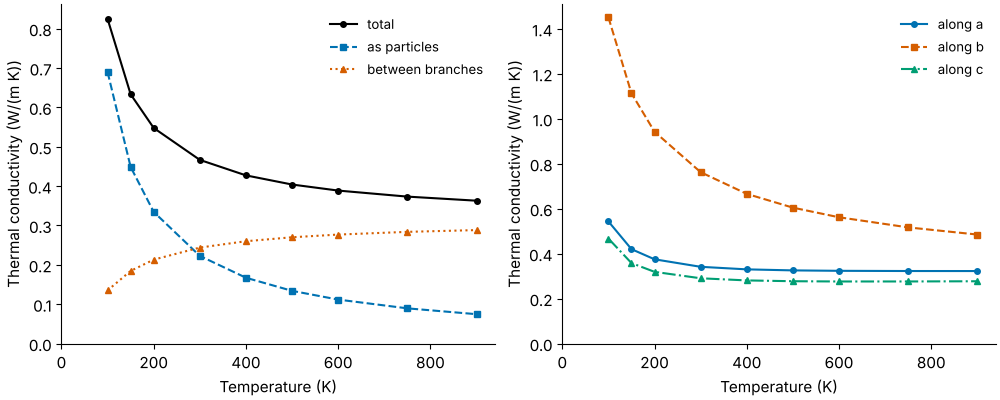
The lattice's thermal conductivity of S17, from the first run (on a mesh, with Lorentzian lines), as the mean over directions with its two parts (left), and in total along the conventional cell's axes (right).

#### Which phonons carry it

| Frequency (THz) | Particle conductivity at 300 K (mW/(m K)) |
| --- | --- |
| 0.00 to 0.68 | 55.5 |
| 0.68 to 1.35 | 41.7 |
| 1.35 to 2.03 | 36.9 |
| 2.03 to 2.70 | 33.4 |
| 2.70 to 3.38 | 19.5 |
| 3.38 to 4.05 | 11.2 |
| 4.05 to 4.73 | 5.2 |
| 4.73 to 5.41 | 2.4 |
| 5.41 to 6.08 | 2.7 |
| 6.08 to 6.76 | 2.2 |
| 6.76 to 7.43 | 1.3 |
| 7.43 to 8.11 | 1.7 |
| 8.11 to 8.78 | 2.1 |
| 8.78 to 9.46 | 3.0 |
| 9.46 to 10.14 | 2.0 |
| 10.14 to 10.81 | 0.8 |
| 10.81 to 11.49 | 0.8 |
| 11.49 to 12.16 | 0.3 |
| 12.16 to 12.84 | 0.0 |
| 12.84 to 13.52 | 0.0 |

| Mean free path up to (nm) | Share of the particle conductivity |
| --- | --- |
| 0.12 | 0.7% |
| 0.24 | 3.0% |
| 0.48 | 10.7% |
| 0.96 | 24.6% |
| 1.9 | 46.1% |
| 3.9 | 63.1% |
| 7.7 | 67.7% |
| 15 | 72.7% |
| 31 | 86.6% |

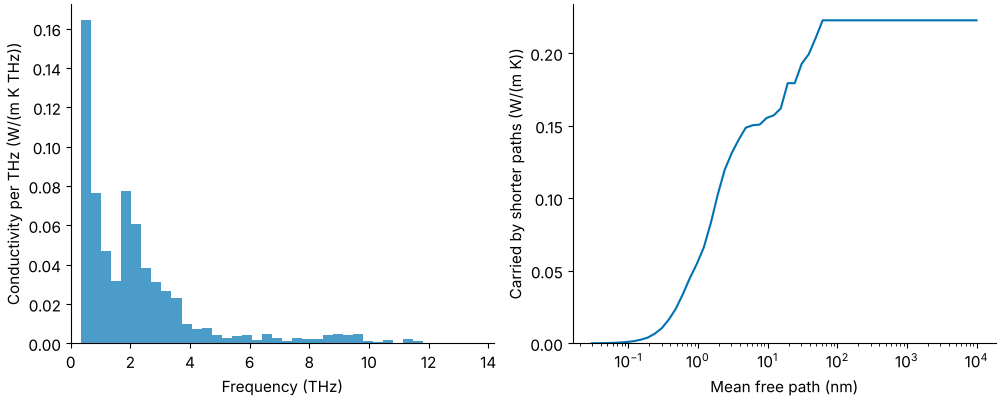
Which phonons of S17 carry the particle part of the conductivity at 300 K, by frequency (left) and accumulated over mean free path (right). Half of it comes from under 1.7 THz, and half from paths shorter than 2.2 nm.

Walls a distance L apart add a rate of about v/L to each mode. This is the mean conductivity with them, taking the terms between branches as unchanged, beside that of an isotopically pure crystal.

| T (K) | Large crystal | L = 10 nm | L = 30 nm | L = 100 nm | L = 1,000 nm | No isotopes |
| --- | --- | --- | --- | --- | --- | --- |
| 100 | 0.825 | 0.446 | 0.562 | 0.673 | 0.796 | 0.834 |
| 300 | 0.467 | 0.395 | 0.425 | 0.448 | 0.464 | 0.469 |
| 600 | 0.389 | 0.364 | 0.376 | 0.384 | 0.388 | 0.390 |

#### Convergence

At 300 K, as means over directions in W/(m K):

| Run | Wave vectors | Range of the constants (Å) | As particles | Between branches | Total |
| --- | --- | --- | --- | --- | --- |
| Main | 90 | 5.64 | 0.223 | 0.244 | 0.467 |
| Coarser mesh | 36 | 5.64 | 0.170 | 0.247 | 0.418 |
| Coarser mesh and shorter range | 36 | 4.63 | 0.173 | 0.247 | 0.420 |

The runs' differences give an error bar on the mean at 300 K. Where the finer mesh gives more, what a mesh misses is taken to go as its spacing.

| Source | Arithmetic | Change (W/(m K)) |
| --- | --- | --- |
| Mesh, carried on to an endless one | (0.467 − 0.418)/(∛(90/36) − 1) | 0.137 |
| Range of the constants | 0.420 − 0.418 | 0.002 |

The root of the sum of their squares is 0.137 W/(m K).

A finite mesh misses the longest sound waves, and relaxation times treat collisions that keep the crystal momentum as if they resisted the flow. Both tend to make the value too low, and leaving out four-phonon scattering and defects makes it too high.

### The polymorph's values

At 300 K the mean is 0.47 ± 0.14 W/(m K). That bar is the mean's alone, and covers the mesh and the range of the third-order constants, but those constants weren't tested against DFT for S17. It doesn't cover the harmonic supercell's size, four-phonon scattering, the shift of frequencies with temperature or defects, which may matter more.

At 300 K S17 conducts 0.342, 0.762 and 0.290 W/(m K) along its conventional axes a, b and c. Half of its particle part comes from mean free paths under 2.2 nm, and grains of 30 nm would bring the mean down to 0.425 W/(m K).

In S17 a coarser mesh changes the value at 300 K by −10%, so it isn't converged to better than that. This is the lattice's part alone. If it is a metal, as in the DFT that relaxed it, the electrons carry heat too and scatter the phonons, and both are left out. For these phonons DFT's structure of S17 was relaxed afresh in the learned potential, which changed it by 0.8% in volume and up to 0.30 Å in an atom's place. The phonons are those of the result, which can differ from the search's structure too. For Cu in S17 43% of the rms force isn't harmonic at 600 K, so that element's motion is rough from there. No separate long-range electric term is added to the phonons, so the splitting of longitudinal from transverse optical modes is missing at Γ and rough near it. The values are for a perfect crystal, and assume that the phase survives at each temperature.



## Powder patterns and thermal motion of polymorph S17

DFT here is VASP in r²SCAN+rVV10.

The phonons here are calculated in the learned interatomic potential that was used for the structure search.

A powder pattern is how a laboratory would recognise the phase. The lines' places follow from the cell by Bragg's law, λ = 2d sin θ, and their strengths from the structure factor F = Σ f·exp(−2π² g·U·g)·exp(2πi g·r), summed over the atoms. Here g is the reciprocal vector of length 1/d, r an atom's place, U its tensor of mean square displacements, and f its scattering strength. For X-rays f starts at the atomic number and falls with sin θ/λ, and for neutrons it's a fixed length, which doesn't grow with the atomic number. Both come from standard tables for neutral, natural atoms. The wavelength is set to λ = 1.5406 Å (copper Kα₁) throughout.

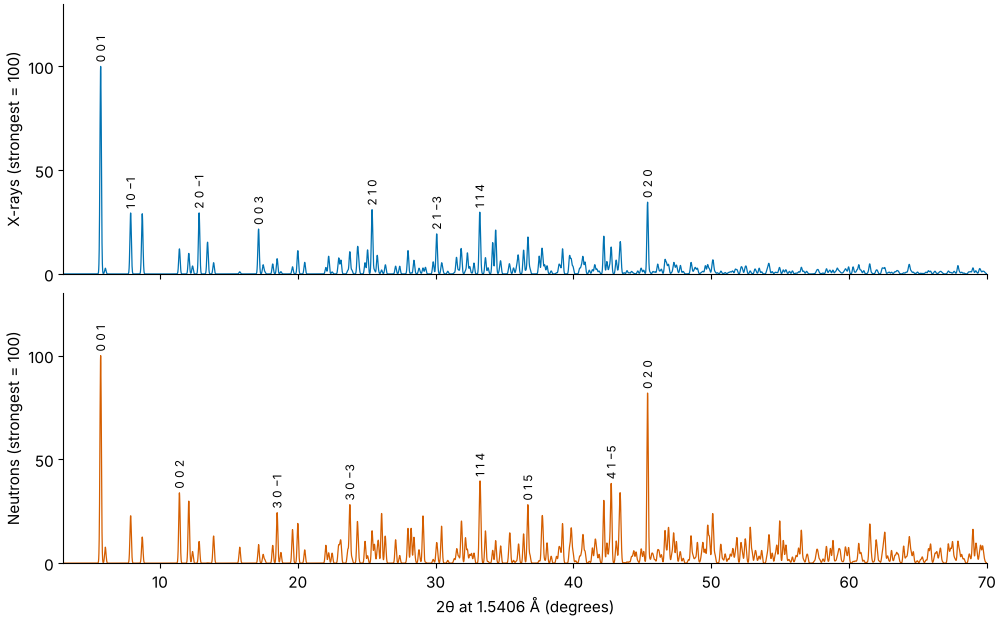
The calculated powder pattern of S17, for X-rays (top) and neutrons (bottom). Lines are given a full width of 0.12°, and some strong peaks are labelled, in the conventional cell of S17, by the reflection that adds the most at their top.

### Polymorph S17

DFT's static cell, in Pm, has a = 14.601, b = 3.965 and c = 15.513 Å, with α = 90.0°, β = 95.5° and γ = 90.0°. The thermal strain comes from the learned potential's phonons in twelve strained cells. To first order it is the elastic compliance times Σ E·γ/V, where E is a mode's energy with its zero-point part, γ its Grüneisen tensor and V the volume. At 300 K that gives 0.67%, 0.71% and 0.37% along a, b and c. The cell then has a = 14.698, b = 3.993 and c = 15.571 Å, with α = 90.0°, β = 95.8° and γ = 90.0°, which is 1.7% larger in volume. The fractional coordinates are left as DFT's.

#### Thermal motion

An atom of mass m has U = Σ E·e·e*/(m·ω²), averaged over the mesh's wave vectors and summed over the branches, where E is a mode's energy with its zero-point part and e the atom's part of its eigenvector. These come from the learned potential's harmonic phonons, on a mesh of 16×4×4. A finite mesh misses a little of the longest waves' motion. At 300 K the distinct sites have the following, in Å², with B = 8π²U for the mean.

| Element and Wyckoff letter | x | y | z | Least U | Middle | Greatest | Mean U | B |
| --- | --- | --- | --- | --- | --- | --- | --- | --- |
| Li b | 0.4284 | 0.5000 | 0.9279 | 0.0157 | 0.0165 | 0.0291 | 0.0204 | 1.61 |
| Li b | 0.2397 | 0.5000 | 0.5674 | 0.0186 | 0.0208 | 0.0370 | 0.0254 | 2.01 |
| Li b | 0.3775 | 0.5000 | 0.4622 | 0.0125 | 0.0152 | 0.0169 | 0.0149 | 1.18 |
| Li a | 0.6621 | 0.0000 | 0.0392 | 0.0134 | 0.0135 | 0.0202 | 0.0157 | 1.24 |
| Li a | 0.9203 | 0.0000 | 0.9736 | 0.0135 | 0.0163 | 0.0187 | 0.0162 | 1.28 |
| Li b | 0.8579 | 0.5000 | 0.2190 | 0.0132 | 0.0140 | 0.0157 | 0.0143 | 1.13 |
| Li b | 0.9041 | 0.5000 | 0.5107 | 0.0211 | 0.0274 | 0.0377 | 0.0287 | 2.27 |
| Li b | 0.6381 | 0.5000 | 0.9028 | 0.0176 | 0.0204 | 0.0223 | 0.0201 | 1.59 |
| Na b | 0.1789 | 0.5000 | 0.3446 | 0.0172 | 0.0177 | 0.0189 | 0.0179 | 1.42 |
| Na a | 0.0251 | 0.0000 | 0.2056 | 0.0129 | 0.0248 | 0.0302 | 0.0226 | 1.79 |
| Na a | 0.0754 | 0.0000 | 0.4790 | 0.0157 | 0.0191 | 0.0195 | 0.0181 | 1.43 |
| Na b | 0.3775 | 0.5000 | 0.1362 | 0.0160 | 0.0269 | 0.0349 | 0.0259 | 2.05 |
| Na b | 0.6715 | 0.5000 | 0.3370 | 0.0166 | 0.0173 | 0.0189 | 0.0176 | 1.39 |
| Na a | 0.5458 | 0.0000 | 0.2059 | 0.0139 | 0.0180 | 0.0219 | 0.0179 | 1.42 |
| Na a | 0.5458 | 0.0000 | 0.4741 | 0.0156 | 0.0303 | 0.0325 | 0.0261 | 2.06 |
| Na b | 0.8486 | 0.5000 | 0.8115 | 0.0167 | 0.0211 | 0.0325 | 0.0235 | 1.85 |
| P b | 0.9280 | 0.5000 | 0.0850 | 0.0086 | 0.0090 | 0.0092 | 0.0089 | 0.71 |
| P a | 0.2192 | 0.0000 | 0.2094 | 0.0075 | 0.0094 | 0.0165 | 0.0111 | 0.88 |
| P b | 0.4701 | 0.5000 | 0.3257 | 0.0082 | 0.0086 | 0.0158 | 0.0109 | 0.86 |
| P a | 0.2725 | 0.0000 | 0.4699 | 0.0086 | 0.0092 | 0.0111 | 0.0096 | 0.76 |
| P b | 0.0630 | 0.5000 | 0.6141 | 0.0107 | 0.0121 | 0.0154 | 0.0127 | 1.01 |
| P a | 0.3331 | 0.0000 | 0.9698 | 0.0077 | 0.0080 | 0.0162 | 0.0106 | 0.84 |
| P b | 0.5569 | 0.5000 | 0.0544 | 0.0064 | 0.0075 | 0.0139 | 0.0093 | 0.73 |
| P a | 0.7430 | 0.0000 | 0.2105 | 0.0069 | 0.0081 | 0.0098 | 0.0082 | 0.65 |
| P b | 0.9716 | 0.5000 | 0.3591 | 0.0082 | 0.0087 | 0.0133 | 0.0101 | 0.80 |
| P a | 0.7430 | 0.0000 | 0.4672 | 0.0082 | 0.0091 | 0.0204 | 0.0126 | 0.99 |
| P b | 0.4707 | 0.5000 | 0.6055 | 0.0092 | 0.0094 | 0.0227 | 0.0137 | 1.08 |
| P a | 0.7587 | 0.0000 | 0.9152 | 0.0076 | 0.0084 | 0.0116 | 0.0092 | 0.73 |
| Cu b | 0.2567 | 0.5000 | 0.9756 | 0.0087 | 0.0135 | 0.0690 | 0.0304 | 2.40 |
| Cu a | 0.2076 | 0.0000 | 0.0551 | 0.0113 | 0.0121 | 0.0266 | 0.0167 | 1.32 |
| Cu a | 0.3918 | 0.0000 | 0.5774 | 0.0121 | 0.0127 | 0.0188 | 0.0145 | 1.15 |
| Cu a | 0.4840 | 0.0000 | 0.0232 | 0.0082 | 0.0096 | 0.0165 | 0.0114 | 0.90 |
| Cu b | 0.1893 | 0.5000 | 0.1464 | 0.0071 | 0.0136 | 0.0187 | 0.0132 | 1.04 |
| Cu b | 0.7975 | 0.5000 | 0.9904 | 0.0093 | 0.0096 | 0.0174 | 0.0121 | 0.96 |
| Cu a | 0.8433 | 0.0000 | 0.1043 | 0.0107 | 0.0117 | 0.0180 | 0.0135 | 1.06 |
| Cu b | 0.6898 | 0.5000 | 0.1473 | 0.0096 | 0.0096 | 0.0201 | 0.0131 | 1.04 |
| Cu b | 0.7271 | 0.5000 | 0.5320 | 0.0079 | 0.0149 | 0.0192 | 0.0140 | 1.11 |
| Cu a | 0.6710 | 0.0000 | 0.7894 | 0.0088 | 0.0145 | 0.0250 | 0.0161 | 1.27 |
| In a | 0.3587 | 0.0000 | 0.3246 | 0.0080 | 0.0096 | 0.0114 | 0.0097 | 0.76 |
| In a | 0.0551 | 0.0000 | 0.8593 | 0.0111 | 0.0359 | 0.0367 | 0.0279 | 2.20 |
| In a | 0.3079 | 0.0000 | 0.7967 | 0.0169 | 0.0236 | 0.0354 | 0.0253 | 2.00 |
| In b | 0.1640 | 0.5000 | 0.7640 | 0.0137 | 0.0308 | 0.0330 | 0.0258 | 2.04 |
| In a | 0.9790 | 0.0000 | 0.6817 | 0.0130 | 0.0137 | 0.0165 | 0.0144 | 1.14 |
| In b | 0.0761 | 0.5000 | 0.0033 | 0.0089 | 0.0155 | 0.0208 | 0.0151 | 1.19 |
| In a | 0.8613 | 0.0000 | 0.3526 | 0.0074 | 0.0096 | 0.0115 | 0.0095 | 0.75 |
| In b | 0.6373 | 0.5000 | 0.6831 | 0.0117 | 0.0128 | 0.0162 | 0.0135 | 1.07 |
| In a | 0.7826 | 0.0000 | 0.6426 | 0.0122 | 0.0134 | 0.0137 | 0.0131 | 1.03 |
| In a | 0.4901 | 0.0000 | 0.7420 | 0.0143 | 0.0152 | 0.0255 | 0.0184 | 1.45 |

| T (K) | Mean U of Li | Mean U of Na | Mean U of P | Mean U of Cu | Mean U of In |
| --- | --- | --- | --- | --- | --- |
| 0 | 0.0086 | 0.0055 | 0.0028 | 0.0026 | 0.0020 |
| 100 | 0.0103 | 0.0085 | 0.0045 | 0.0057 | 0.0061 |
| 200 | 0.0144 | 0.0146 | 0.0074 | 0.0105 | 0.0116 |
| 300 | 0.0195 | 0.0212 | 0.0106 | 0.0155 | 0.0173 |
| 400 | 0.0249 | 0.0279 | 0.0139 | 0.0205 | 0.0229 |
| 600 | 0.0362 | 0.0416 | 0.0205 | 0.0307 | 0.0344 |
| 900 | 0.0534 | 0.0621 | 0.0306 | 0.0459 | 0.0515 |

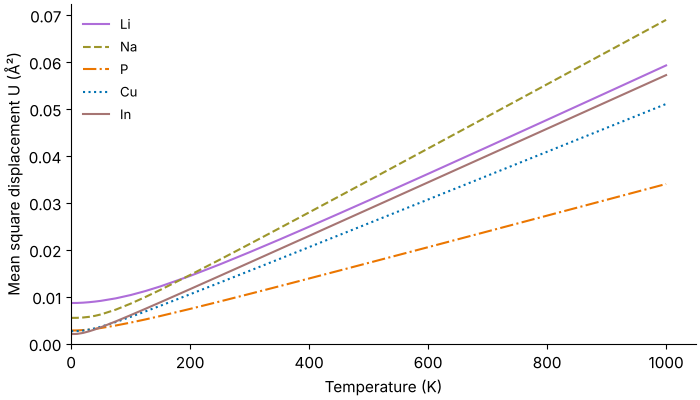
The harmonic mean square displacement along one direction in S17, averaged over directions and over each element's atoms. What remains at 0 K is zero-point motion.

#### The strongest X-ray line, worked through

For 0 0 1, d = 15.4908 Å, so 2θ = 5.70° and sin θ/λ = 0.0323 per Å. Each element's sum is over its atoms in the calculated cell of 48, and holds their phases and thermal factors.

| Element | f (electrons) | Sum, real part | Imaginary part |
| --- | --- | --- | --- |
| Li | 2.87 | 0.986 | −0.193 |
| Na | 10.81 | −1.474 | 3.721 |
| P | 14.77 | −0.448 | 2.866 |
| Cu | 28.76 | 4.288 | 0.839 |
| In | 48.56 | −0.542 | −4.610 |

Adding f times each sum gives |F| = 140.9 electrons. The line's strength is |F|² times the number of equivalent reflections, 2, times the Lorentz and polarisation factor (1 + cos²2θ)/(sin²θ·cos θ) = 805.8. Neutrons have the same form without the factor 1 + cos²2θ.

#### Lines

From 2θ = 3.1° to 70°, 364 distinct reflections reach 1% of the strongest for X-rays or for neutrons. These are the 150 strongest. Reflections that overlap are listed apart.

| h k l | d (Å) | 2θ (°) | Equivalents | X-ray F (electrons) | X-ray strength (strongest = 100) | Neutron F (fm) | Neutron strength (strongest = 100) |
| --- | --- | --- | --- | --- | --- | --- | --- |
| 0 0 1 | 15.4908 | 5.70 | 2 | 140.9 | 100.0 | 26.9 | 100.0 |
| 1 0 0 | 14.6229 | 6.04 | 2 | 24.9 | 2.8 | 7.9 | 7.7 |
| 1 0 −1 | 11.2153 | 7.88 | 2 | 105.6 | 29.4 | 17.7 | 22.9 |
| 1 0 1 | 10.1338 | 8.72 | 2 | 116.2 | 29.0 | 14.6 | 12.6 |
| 0 0 2 | 7.7454 | 11.42 | 2 | 98.4 | 12.1 | 31.2 | 33.9 |
| 2 0 0 | 7.3114 | 12.10 | 2 | 94.5 | 9.9 | 31.1 | 29.9 |
| 1 0 −2 | 7.1504 | 12.37 | 2 | 60.2 | 3.8 | 13.7 | 5.6 |
| 2 0 −1 | 6.8865 | 12.84 | 2 | 173.2 | 29.4 | 19.5 | 10.4 |
| 1 0 2 | 6.5748 | 13.46 | 2 | 131.0 | 15.3 | 2.3 | 0.1 |
| 2 0 1 | 6.3678 | 13.90 | 2 | 80.5 | 5.4 | 23.6 | 13.1 |
| 2 0 −2 | 5.6076 | 15.79 | 2 | 40.1 | 1.0 | 20.5 | 7.7 |
| 0 0 3 | 5.1636 | 17.16 | 2 | 199.5 | 21.6 | 24.0 | 8.9 |
| 3 0 0 | 4.8743 | 18.19 | 2 | 99.9 | 4.8 | 24.8 | 8.5 |
| 3 0 −1 | 4.7904 | 18.51 | 2 | 125.9 | 7.4 | 42.6 | 24.3 |
| 1 0 3 | 4.7212 | 18.78 | 2 | 49.2 | 1.1 | 19.9 | 5.1 |
| 3 0 1 | 4.5204 | 19.62 | 2 | 91.4 | 3.4 | 36.8 | 16.1 |
| 2 0 −3 | 4.4346 | 20.01 | 2 | 168.3 | 11.2 | 40.8 | 19.1 |
| 3 0 −2 | 4.3275 | 20.51 | 2 | 121.9 | 5.6 | 24.2 | 6.4 |
| 2 0 3 | 4.0300 | 22.04 | 2 | 98.0 | 3.1 | 30.0 | 8.6 |
| 0 1 0 | 3.9934 | 22.24 | 2 | 163.7 | 8.5 | 23.1 | 5.0 |
| 3 0 2 | 3.9491 | 22.50 | 2 | 56.0 | 1.0 | 23.0 | 4.8 |
| 0 1 1 | 3.8670 | 22.98 | 4 | 99.2 | 5.8 | 16.8 | 4.9 |
| 1 1 0 | 3.8524 | 23.07 | 4 | 39.3 | 0.9 | 17.5 | 5.4 |
| 1 0 −4 | 3.8411 | 23.14 | 2 | 146.0 | 6.2 | 31.0 | 8.3 |
| 1 1 −1 | 3.7621 | 23.63 | 4 | 52.8 | 1.6 | 19.5 | 6.3 |
| 3 0 −3 | 3.7384 | 23.78 | 2 | 196.6 | 10.7 | 58.5 | 28.1 |
| 4 0 0 | 3.6557 | 24.33 | 2 | 66.4 | 1.2 | 43.5 | 14.9 |
| 1 0 4 | 3.6532 | 24.34 | 2 | 202.1 | 10.8 | 25.4 | 5.1 |
| 4 0 −1 | 3.6413 | 24.43 | 2 | 132.5 | 4.6 | 14.1 | 1.5 |
| 2 0 −4 | 3.5752 | 24.88 | 2 | 146.7 | 5.4 | 37.3 | 10.5 |
| 0 1 2 | 3.5494 | 25.07 | 4 | 153.1 | 11.6 | 15.4 | 3.5 |
| 2 1 0 | 3.5047 | 25.39 | 4 | 253.4 | 30.9 | 32.7 | 15.5 |
| 4 0 1 | 3.4801 | 25.58 | 2 | 66.1 | 1.0 | 32.1 | 7.4 |
| 2 1 −1 | 3.4546 | 25.77 | 4 | 137.0 | 8.8 | 18.5 | 4.8 |
| 4 0 −2 | 3.4432 | 25.85 | 2 | 59.2 | 0.8 | 37.1 | 9.7 |
| 1 1 2 | 3.4132 | 26.09 | 4 | 64.8 | 1.9 | 41.7 | 23.9 |
| 2 1 1 | 3.3832 | 26.32 | 4 | 23.8 | 0.3 | 19.8 | 5.3 |
| 3 0 3 | 3.3779 | 26.36 | 2 | 137.9 | 4.2 | 36.0 | 8.8 |
| 2 0 4 | 3.2874 | 27.10 | 2 | 133.7 | 3.8 | 42.0 | 11.3 |
| 4 0 2 | 3.1839 | 28.00 | 2 | 239.4 | 11.2 | 52.4 | 16.5 |
| 0 1 3 | 3.1589 | 28.23 | 4 | 36.0 | 0.5 | 37.6 | 16.8 |
| 4 0 −3 | 3.1372 | 28.43 | 2 | 133.4 | 3.4 | 30.1 | 5.3 |
| 2 1 2 | 3.1364 | 28.43 | 4 | 90.8 | 3.1 | 24.2 | 6.8 |
| 0 0 5 | 3.0982 | 28.79 | 2 | 108.9 | 2.2 | 31.2 | 5.6 |
| 3 1 −1 | 3.0674 | 29.09 | 4 | 89.1 | 2.9 | 45.1 | 22.8 |
| 3 1 1 | 2.9928 | 29.83 | 4 | 130.7 | 5.9 | 13.0 | 1.8 |
| 1 0 5 | 2.9705 | 30.06 | 2 | 174.5 | 5.1 | 30.9 | 5.0 |
| 2 1 −3 | 2.9675 | 30.09 | 4 | 206.8 | 14.4 | 19.0 | 3.8 |
| 3 1 −2 | 2.9348 | 30.43 | 4 | 119.0 | 4.6 | 41.5 | 17.7 |
| 2 1 3 | 2.8366 | 31.51 | 4 | 151.2 | 7.0 | 20.8 | 4.2 |
| 3 1 2 | 2.8080 | 31.84 | 4 | 175.9 | 9.2 | 25.4 | 6.1 |
| 4 0 −4 | 2.8038 | 31.89 | 2 | 170.1 | 4.3 | 58.3 | 16.0 |
| 0 1 4 | 2.7801 | 32.17 | 4 | 71.5 | 1.5 | 36.1 | 12.1 |
| 1 1 −4 | 2.7684 | 32.31 | 4 | 187.3 | 10.1 | 26.5 | 6.4 |
| 3 0 −5 | 2.7434 | 32.61 | 2 | 49.5 | 0.3 | 31.7 | 4.5 |
| 3 1 −3 | 2.7292 | 32.79 | 4 | 137.0 | 5.2 | 23.3 | 4.8 |
| 4 1 0 | 2.6965 | 33.20 | 4 | 179.1 | 8.7 | 32.7 | 9.4 |
| 1 1 4 | 2.6955 | 33.21 | 4 | 268.7 | 19.6 | 47.6 | 19.8 |
| 4 1 −1 | 2.6907 | 33.27 | 4 | 112.5 | 3.4 | 46.5 | 18.8 |
| 2 1 −4 | 2.6637 | 33.62 | 4 | 141.5 | 5.3 | 36.7 | 11.5 |
| 4 1 1 | 2.6236 | 34.15 | 4 | 243.1 | 15.1 | 27.3 | 6.2 |
| 4 1 −2 | 2.6077 | 34.36 | 4 | 289.6 | 21.2 | 36.4 | 10.9 |
| 0 0 6 | 2.5818 | 34.72 | 2 | 212.5 | 5.6 | 43.5 | 7.6 |
| 2 1 4 | 2.5381 | 35.34 | 4 | 124.3 | 3.7 | 26.8 | 5.6 |
| 4 0 4 | 2.5335 | 35.40 | 2 | 139.8 | 2.3 | 55.0 | 11.7 |
| 3 1 −4 | 2.4942 | 35.98 | 4 | 162.6 | 6.0 | 12.8 | 1.2 |
| 4 0 −5 | 2.4912 | 36.02 | 2 | 165.1 | 3.1 | 42.0 | 6.6 |
| 4 1 −3 | 2.4670 | 36.39 | 4 | 226.9 | 11.5 | 43.7 | 14.1 |
| 0 1 5 | 2.4479 | 36.68 | 4 | 137.4 | 4.1 | 47.7 | 16.5 |
| 1 1 −5 | 2.4463 | 36.71 | 4 | 200.2 | 8.8 | 26.9 | 5.3 |
| 6 0 −1 | 2.4458 | 36.71 | 2 | 217.0 | 5.1 | 45.2 | 7.4 |
| 6 0 −2 | 2.3952 | 37.52 | 2 | 287.0 | 8.6 | 18.7 | 1.2 |
| 1 1 5 | 2.3834 | 37.71 | 4 | 205.0 | 8.6 | 43.8 | 13.3 |
| 2 1 −5 | 2.3792 | 37.78 | 4 | 152.7 | 4.8 | 46.1 | 14.7 |
| 2 0 6 | 2.3606 | 38.09 | 2 | 190.9 | 3.7 | 51.9 | 9.1 |
| 5 1 −2 | 2.3103 | 38.95 | 4 | 145.4 | 4.0 | 32.2 | 6.8 |
| 5 1 1 | 2.3047 | 39.05 | 4 | 129.2 | 3.2 | 29.7 | 5.7 |
| 6 0 −3 | 2.2955 | 39.21 | 2 | 325.9 | 10.0 | 76.3 | 18.7 |
| 2 1 5 | 2.2673 | 39.72 | 4 | 214.2 | 8.4 | 33.5 | 7.1 |
| 3 1 −5 | 2.2612 | 39.83 | 4 | 139.0 | 3.5 | 27.3 | 4.7 |
| 6 0 2 | 2.2602 | 39.85 | 2 | 192.2 | 3.4 | 61.9 | 12.0 |
| 4 0 5 | 2.2537 | 39.97 | 2 | 195.4 | 3.5 | 40.3 | 5.1 |
| 5 1 −3 | 2.2155 | 40.69 | 4 | 203.9 | 7.2 | 42.2 | 10.7 |
| 5 1 2 | 2.2074 | 40.85 | 4 | 180.4 | 5.6 | 30.0 | 5.4 |
| 2 0 −7 | 2.1801 | 41.38 | 2 | 156.2 | 2.0 | 50.0 | 7.3 |
| 1 1 −6 | 2.1716 | 41.55 | 4 | 160.7 | 4.3 | 33.9 | 6.7 |
| 0 1 6 | 2.1681 | 41.62 | 4 | 51.0 | 0.4 | 36.3 | 7.6 |
| 4 1 4 | 2.1393 | 42.21 | 4 | 337.0 | 18.2 | 73.1 | 30.2 |
| 2 1 −6 | 2.1286 | 42.43 | 4 | 194.1 | 6.0 | 41.5 | 9.6 |
| 1 1 6 | 2.1187 | 42.64 | 4 | 120.0 | 2.3 | 30.9 | 5.3 |
| 4 1 −5 | 2.1136 | 42.75 | 4 | 285.5 | 12.7 | 82.7 | 37.7 |
| 3 0 −7 | 2.0965 | 43.11 | 2 | 271.5 | 5.6 | 57.4 | 9.0 |
| 6 1 −1 | 2.0857 | 43.35 | 4 | 171.8 | 4.5 | 57.0 | 17.5 |
| 5 1 3 | 2.0827 | 43.41 | 4 | 289.9 | 12.6 | 65.2 | 22.8 |
| 2 1 6 | 2.0321 | 44.55 | 4 | 24.4 | 0.1 | 32.1 | 5.3 |
| 7 0 −3 | 2.0085 | 45.10 | 2 | 160.9 | 1.8 | 47.2 | 5.6 |
| 0 2 0 | 1.9967 | 45.38 | 2 | 712.9 | 34.6 | 181.5 | 81.9 |
| 4 1 5 | 1.9627 | 46.22 | 4 | 88.0 | 1.0 | 32.0 | 4.9 |
| 5 1 4 | 1.9456 | 46.65 | 4 | 219.6 | 6.2 | 55.9 | 14.8 |
| 0 1 7 | 1.9356 | 46.90 | 4 | 171.0 | 3.7 | 49.7 | 11.6 |
| 3 1 6 | 1.9213 | 47.27 | 4 | 146.4 | 2.7 | 49.8 | 11.5 |
| 2 1 −7 | 1.9136 | 47.48 | 4 | 176.0 | 3.8 | 47.2 | 10.3 |
| 6 1 −4 | 1.9025 | 47.77 | 4 | 180.5 | 3.9 | 31.7 | 4.6 |
| 6 1 3 | 1.8743 | 48.53 | 4 | 205.2 | 4.9 | 53.3 | 12.6 |
| 7 1 −1 | 1.8577 | 49.00 | 4 | 90.8 | 0.9 | 36.8 | 5.9 |
| 3 2 −1 | 1.8430 | 49.41 | 4 | 92.9 | 1.0 | 40.9 | 7.2 |
| 2 1 7 | 1.8315 | 49.74 | 4 | 197.5 | 4.3 | 64.0 | 17.4 |
| 6 0 5 | 1.8277 | 49.85 | 2 | 157.9 | 1.4 | 47.4 | 4.8 |
| 3 2 1 | 1.8265 | 49.89 | 4 | 71.1 | 0.6 | 35.9 | 5.4 |
| 2 2 −3 | 1.8207 | 50.06 | 4 | 125.2 | 1.7 | 40.3 | 6.8 |
| 7 1 1 | 1.8188 | 50.11 | 4 | 167.8 | 3.1 | 61.7 | 16.0 |
| 5 1 −6 | 1.8172 | 50.16 | 4 | 178.3 | 3.4 | 37.2 | 5.8 |
| 4 1 6 | 1.7989 | 50.71 | 4 | 112.5 | 1.3 | 42.8 | 7.6 |
| 7 1 2 | 1.7649 | 51.76 | 4 | 140.6 | 2.0 | 34.6 | 4.8 |
| 3 2 −3 | 1.7612 | 51.87 | 4 | 139.8 | 2.0 | 54.9 | 12.0 |
| 4 2 0 | 1.7524 | 52.15 | 4 | 43.3 | 0.2 | 41.8 | 6.9 |
| 2 2 −4 | 1.7433 | 52.45 | 4 | 107.9 | 1.1 | 35.9 | 5.0 |
| 0 1 8 | 1.7423 | 52.48 | 4 | 125.3 | 1.5 | 39.2 | 6.0 |
| 7 1 −4 | 1.7316 | 52.83 | 4 | 106.0 | 1.1 | 49.8 | 9.6 |
| 4 2 −2 | 1.7273 | 52.97 | 4 | 38.0 | 0.1 | 34.7 | 4.6 |
| 2 2 4 | 1.7066 | 53.66 | 4 | 104.8 | 1.0 | 40.3 | 6.1 |
| 4 2 2 | 1.6916 | 54.18 | 4 | 182.0 | 3.0 | 49.6 | 9.1 |
| 5 1 6 | 1.6749 | 54.76 | 4 | 80.0 | 0.6 | 47.9 | 8.4 |
| 8 1 −1 | 1.6689 | 54.98 | 4 | 162.8 | 2.3 | 71.9 | 18.7 |
| 8 1 0 | 1.6620 | 55.22 | 4 | 116.6 | 1.2 | 42.7 | 6.6 |
| 4 2 −4 | 1.6264 | 56.54 | 4 | 130.8 | 1.4 | 54.8 | 10.4 |
| 8 1 −3 | 1.6264 | 56.54 | 4 | 136.5 | 1.5 | 38.0 | 5.0 |
| 0 2 6 | 1.5795 | 58.38 | 4 | 165.1 | 2.1 | 40.8 | 5.5 |
| 7 1 −6 | 1.5726 | 58.66 | 4 | 93.7 | 0.7 | 44.5 | 6.5 |
| 4 2 4 | 1.5682 | 58.84 | 4 | 107.4 | 0.9 | 51.5 | 8.6 |
| 4 2 −5 | 1.5580 | 59.26 | 4 | 122.9 | 1.1 | 39.3 | 5.0 |
| 6 2 −1 | 1.5467 | 59.74 | 4 | 166.3 | 2.0 | 42.3 | 5.7 |
| 8 1 3 | 1.5413 | 59.97 | 4 | 216.3 | 3.4 | 48.6 | 7.5 |
| 2 2 6 | 1.5245 | 60.70 | 4 | 141.8 | 1.4 | 47.8 | 7.1 |
| 6 2 −3 | 1.5065 | 61.50 | 4 | 247.1 | 4.2 | 71.3 | 15.5 |
| 6 2 2 | 1.4964 | 61.96 | 4 | 142.5 | 1.4 | 58.0 | 10.1 |
| 6 1 −8 | 1.4827 | 62.60 | 4 | 178.5 | 2.1 | 56.5 | 9.5 |
| 2 2 −7 | 1.4725 | 63.09 | 4 | 112.3 | 0.8 | 45.6 | 6.1 |
| 6 1 7 | 1.4543 | 63.97 | 4 | 65.6 | 0.3 | 49.0 | 6.9 |
| 3 2 −7 | 1.4459 | 64.38 | 4 | 207.1 | 2.7 | 53.0 | 8.0 |
| 5 1 8 | 1.4403 | 64.67 | 4 | 121.8 | 0.9 | 43.9 | 5.4 |
| 7 2 −3 | 1.4160 | 65.91 | 4 | 128.3 | 1.0 | 44.8 | 5.5 |
| 7 1 −8 | 1.4023 | 66.64 | 4 | 106.7 | 0.7 | 46.9 | 6.0 |
| 8 1 −7 | 1.3919 | 67.20 | 4 | 118.5 | 0.8 | 47.6 | 6.1 |
| 6 1 −9 | 1.3863 | 67.51 | 4 | 75.0 | 0.3 | 61.1 | 9.9 |
| 10 1 −1 | 1.3793 | 67.90 | 4 | 266.1 | 3.9 | 61.3 | 9.9 |
| 6 1 8 | 1.3600 | 69.00 | 4 | 167.9 | 1.5 | 67.0 | 11.6 |
| 10 1 1 | 1.3565 | 69.20 | 4 | 120.6 | 0.8 | 46.6 | 5.6 |
| 3 1 10 | 1.3504 | 69.56 | 4 | 157.3 | 1.3 | 53.9 | 7.4 |
| 6 2 5 | 1.3482 | 69.69 | 4 | 121.7 | 0.8 | 44.0 | 4.9 |

### Limits

As a test, six supercells were drawn from the harmonic phonons' own distribution of displacements, with zero-point motion. This is the rms force that the harmonic constants miss in them, as a share of the whole, at the first of 100, 300 and 600 K where it passes 40%. The test's supercell is smaller than the phonons', and has harmonic constants of its own. A large share need not shift an element's mean frequency much.

| T (K) | All atoms of S17 | Li | Na | P | Cu | In |
| --- | --- | --- | --- | --- | --- | --- |
| 600 | 39% | 39% | 37% | 36% | 43% | 41% |

Texture, absorption, anomalous scattering and diffuse scattering are left out. The peaks' angles have no error bar, since the learned potential's relaxed structure is too far from DFT's for their lines to be compared. Neutrons are strongly absorbed by natural In, and that absorption is left out. For these phonons DFT's structure of S17 was relaxed afresh in the learned potential, which changed it by 0.8% in volume and up to 0.30 Å in an atom's place. Only the thermal motion and expansion come from the result, which can differ from the search's structure too. For Cu in S17 43% of the rms force isn't harmonic at 600 K, so that element's motion is rough from there. No separate long-range electric term is added to the phonons, so the splitting of longitudinal from transverse optical modes is missing at Γ and rough near it.

## Local structure and the atoms' vibrations of polymorph S17

The phonons here are calculated in the learned interatomic potential that was used for the structure search.

Total scattering and X-ray absorption fine structure see distances between atoms, blurred by vibration. Neighbours tend to move together, so the blur is less than their separate motions would give. For two atoms joined by the unit vector d, the mean square relative displacement is σ² = d·U₁·d + d·U₂·d − 2⟨(d·u₁)(d·u₂)⟩, where U is an atom's own mean square displacement and the last term is summed over all the phonons with their phases.

### Polymorph S17

The phonons are the learned potential's, from a supercell of 2160 atoms and a mesh of 16×4×4 wave vectors. Distances are those of its static structure, with no thermal expansion.

#### Near contacts

Each row is a set of contacts that symmetry makes equal, in the first shell of its two elements. Two elements are listed if their shortest distance is within 1.25 times the larger of their nearest-neighbour distances. A shell ends at the widest gap in their distances that begins within 1.35 times the shortest. σ² is in Å². The last column is the share of the two atoms' separate motion at 300 K that their moving together removes.

| Pair | Length (Å) | In the primitive cell | σ² at 20 K | σ² at 100 K | σ² at 200 K | σ² at 300 K | σ² at 450 K | σ² at 600 K | Correlation |
| --- | --- | --- | --- | --- | --- | --- | --- | --- | --- |
| Li–Li | 2.674 | 1 | 0.0139 | 0.0144 | 0.0173 | 0.0218 | 0.0296 | 0.0381 | 42% |
| Li–Li | 2.878 | 2 | 0.0150 | 0.0161 | 0.0202 | 0.0260 | 0.0360 | 0.0466 | 31% |
| Li–Li | 3.096 | 1 | 0.0153 | 0.0165 | 0.0208 | 0.0269 | 0.0373 | 0.0483 | 27% |
| Na–Li | 3.182 | 2 | 0.0119 | 0.0143 | 0.0205 | 0.0280 | 0.0400 | 0.0524 | 26% |
| Na–Li | 3.186 | 2 | 0.0117 | 0.0139 | 0.0197 | 0.0267 | 0.0381 | 0.0498 | 23% |
| Na–Li | 3.200 | 1 | 0.0110 | 0.0124 | 0.0169 | 0.0226 | 0.0319 | 0.0416 | 29% |
| Na–Li | 3.253 | 1 | 0.0119 | 0.0136 | 0.0190 | 0.0257 | 0.0366 | 0.0478 | 25% |
| Na–Li | 3.265 | 2 | 0.0144 | 0.0165 | 0.0239 | 0.0329 | 0.0473 | 0.0620 | 30% |
| Na–Li | 3.281 | 2 | 0.0140 | 0.0164 | 0.0238 | 0.0327 | 0.0471 | 0.0618 | 29% |
| Na–Li | 3.303 | 2 | 0.0127 | 0.0153 | 0.0221 | 0.0303 | 0.0435 | 0.0571 | 23% |
| Na–Li | 3.328 | 1 | 0.0155 | 0.0188 | 0.0281 | 0.0392 | 0.0568 | 0.0748 | 34% |
| Na–Li | 3.402 | 1 | 0.0154 | 0.0181 | 0.0268 | 0.0373 | 0.0539 | 0.0708 | 24% |
| Na–Li | 3.430 | 1 | 0.0115 | 0.0133 | 0.0186 | 0.0252 | 0.0358 | 0.0467 | 21% |
| Na–Li | 3.493 | 1 | 0.0138 | 0.0166 | 0.0243 | 0.0336 | 0.0484 | 0.0636 | 23% |
| Na–Li | 3.728 | 1 | 0.0130 | 0.0163 | 0.0242 | 0.0335 | 0.0482 | 0.0633 | 15% |
| Na–Li | 4.061 | 1 | 0.0153 | 0.0190 | 0.0286 | 0.0400 | 0.0579 | 0.0763 | 10% |
| Li–P | 2.408 | 1 | 0.0071 | 0.0074 | 0.0084 | 0.0101 | 0.0134 | 0.0170 | 55% |
| Li–P | 2.445 | 1 | 0.0077 | 0.0080 | 0.0093 | 0.0115 | 0.0154 | 0.0197 | 53% |
| Li–P | 2.488 | 1 | 0.0080 | 0.0083 | 0.0097 | 0.0121 | 0.0163 | 0.0209 | 55% |
| Li–P | 2.523 | 1 | 0.0082 | 0.0086 | 0.0104 | 0.0130 | 0.0177 | 0.0227 | 49% |
| Li–P | 2.533 | 2 | 0.0082 | 0.0087 | 0.0105 | 0.0132 | 0.0180 | 0.0231 | 37% |
| Li–P | 2.536 | 2 | 0.0084 | 0.0088 | 0.0107 | 0.0135 | 0.0183 | 0.0236 | 41% |
| Li–P | 2.556 | 2 | 0.0093 | 0.0100 | 0.0126 | 0.0163 | 0.0226 | 0.0293 | 38% |
| Li–P | 2.559 | 2 | 0.0100 | 0.0105 | 0.0133 | 0.0173 | 0.0240 | 0.0311 | 42% |
| Li–P | 2.577 | 1 | 0.0097 | 0.0105 | 0.0135 | 0.0177 | 0.0247 | 0.0320 | 37% |
| Li–P | 2.579 | 1 | 0.0086 | 0.0092 | 0.0114 | 0.0145 | 0.0200 | 0.0257 | 40% |
| Li–P | 2.605 | 1 | 0.0103 | 0.0110 | 0.0141 | 0.0185 | 0.0259 | 0.0336 | 47% |
| Li–P | 2.606 | 1 | 0.0090 | 0.0096 | 0.0120 | 0.0154 | 0.0213 | 0.0275 | 44% |
| Li–P | 2.612 | 2 | 0.0091 | 0.0098 | 0.0124 | 0.0160 | 0.0221 | 0.0286 | 28% |
| Li–P | 2.630 | 2 | 0.0097 | 0.0106 | 0.0136 | 0.0178 | 0.0249 | 0.0323 | 32% |
| Li–P | 2.659 | 2 | 0.0106 | 0.0116 | 0.0152 | 0.0202 | 0.0284 | 0.0370 | 27% |
| Li–P | 2.666 | 1 | 0.0111 | 0.0122 | 0.0163 | 0.0217 | 0.0307 | 0.0401 | 39% |
| Li–P | 2.678 | 1 | 0.0123 | 0.0142 | 0.0199 | 0.0271 | 0.0388 | 0.0508 | 34% |
| Li–P | 2.761 | 1 | 0.0126 | 0.0152 | 0.0220 | 0.0303 | 0.0435 | 0.0571 | 24% |
| Li–P | 2.866 | 1 | 0.0112 | 0.0132 | 0.0186 | 0.0252 | 0.0359 | 0.0470 | 14% |
| Li–P | 3.019 | 2 | 0.0156 | 0.0211 | 0.0334 | 0.0473 | 0.0690 | 0.0910 | −3% |
| Li–Cu | 2.411 | 1 | 0.0068 | 0.0072 | 0.0086 | 0.0107 | 0.0145 | 0.0185 | 57% |
| Li–Cu | 2.557 | 1 | 0.0088 | 0.0092 | 0.0115 | 0.0149 | 0.0206 | 0.0267 | 48% |
| Li–Cu | 2.558 | 2 | 0.0087 | 0.0093 | 0.0117 | 0.0152 | 0.0211 | 0.0273 | 46% |
| Li–Cu | 2.570 | 1 | 0.0079 | 0.0086 | 0.0108 | 0.0139 | 0.0192 | 0.0247 | 44% |
| Li–Cu | 2.579 | 1 | 0.0083 | 0.0089 | 0.0111 | 0.0144 | 0.0198 | 0.0257 | 46% |
| Li–Cu | 2.611 | 1 | 0.0099 | 0.0108 | 0.0143 | 0.0190 | 0.0268 | 0.0349 | 54% |
| Li–Cu | 2.628 | 2 | 0.0088 | 0.0095 | 0.0122 | 0.0159 | 0.0222 | 0.0288 | 42% |
| Li–Cu | 2.670 | 2 | 0.0085 | 0.0098 | 0.0131 | 0.0174 | 0.0244 | 0.0318 | 35% |
| Li–Cu | 2.683 | 2 | 0.0083 | 0.0096 | 0.0129 | 0.0171 | 0.0239 | 0.0311 | 39% |
| Li–Cu | 2.691 | 1 | 0.0101 | 0.0114 | 0.0156 | 0.0210 | 0.0298 | 0.0389 | 37% |
| Li–Cu | 2.713 | 2 | 0.0091 | 0.0105 | 0.0143 | 0.0191 | 0.0270 | 0.0352 | 34% |
| Li–Cu | 2.726 | 2 | 0.0103 | 0.0115 | 0.0157 | 0.0211 | 0.0300 | 0.0391 | 44% |
| Li–Cu | 2.738 | 1 | 0.0092 | 0.0109 | 0.0151 | 0.0202 | 0.0287 | 0.0374 | 38% |
| Li–Cu | 2.973 | 2 | 0.0092 | 0.0113 | 0.0161 | 0.0218 | 0.0310 | 0.0405 | 19% |
| Li–Cu | 2.987 | 2 | 0.0121 | 0.0144 | 0.0212 | 0.0293 | 0.0423 | 0.0555 | 24% |
| Li–In | 2.798 | 1 | 0.0071 | 0.0089 | 0.0122 | 0.0162 | 0.0228 | 0.0296 | 48% |
| Li–In | 2.877 | 2 | 0.0074 | 0.0081 | 0.0103 | 0.0132 | 0.0182 | 0.0235 | 42% |
| Li–In | 2.921 | 2 | 0.0074 | 0.0082 | 0.0104 | 0.0133 | 0.0184 | 0.0238 | 44% |
| Li–In | 2.999 | 2 | 0.0087 | 0.0104 | 0.0145 | 0.0194 | 0.0276 | 0.0360 | 37% |
| Li–In | 3.143 | 2 | 0.0116 | 0.0133 | 0.0191 | 0.0263 | 0.0378 | 0.0496 | 33% |
| Li–In | 3.291 | 2 | 0.0102 | 0.0147 | 0.0226 | 0.0317 | 0.0459 | 0.0604 | 25% |
| Li–In | 3.396 | 1 | 0.0115 | 0.0161 | 0.0250 | 0.0352 | 0.0512 | 0.0675 | 26% |
| Li–In | 3.399 | 1 | 0.0113 | 0.0156 | 0.0241 | 0.0338 | 0.0490 | 0.0646 | 9% |
| Li–In | 3.475 | 2 | 0.0127 | 0.0166 | 0.0256 | 0.0360 | 0.0523 | 0.0690 | 20% |
| Li–In | 3.550 | 2 | 0.0120 | 0.0161 | 0.0249 | 0.0351 | 0.0509 | 0.0671 | 12% |
| Na–Na | 3.306 | 2 | 0.0090 | 0.0117 | 0.0188 | 0.0268 | 0.0392 | 0.0519 | 36% |
| Na–Na | 3.337 | 2 | 0.0088 | 0.0111 | 0.0176 | 0.0250 | 0.0365 | 0.0482 | 32% |
| Na–Na | 3.365 | 2 | 0.0088 | 0.0112 | 0.0177 | 0.0251 | 0.0367 | 0.0485 | 30% |
| Na–Na | 3.507 | 2 | 0.0096 | 0.0129 | 0.0211 | 0.0302 | 0.0443 | 0.0587 | 26% |
| Na–Na | 3.537 | 2 | 0.0092 | 0.0121 | 0.0196 | 0.0279 | 0.0409 | 0.0541 | 24% |
| Na–P | 2.827 | 1 | 0.0058 | 0.0067 | 0.0096 | 0.0132 | 0.0190 | 0.0250 | 56% |
| Na–P | 2.872 | 1 | 0.0057 | 0.0066 | 0.0096 | 0.0132 | 0.0190 | 0.0249 | 41% |
| Na–P | 2.874 | 1 | 0.0061 | 0.0072 | 0.0106 | 0.0147 | 0.0212 | 0.0279 | 41% |
| Na–P | 2.922 | 2 | 0.0067 | 0.0083 | 0.0127 | 0.0179 | 0.0260 | 0.0343 | 42% |
| Na–P | 2.925 | 1 | 0.0065 | 0.0079 | 0.0119 | 0.0166 | 0.0241 | 0.0318 | 38% |
| Na–P | 2.927 | 1 | 0.0067 | 0.0084 | 0.0129 | 0.0181 | 0.0264 | 0.0348 | 48% |
| Na–P | 2.939 | 2 | 0.0068 | 0.0084 | 0.0128 | 0.0180 | 0.0262 | 0.0346 | 39% |
| Na–P | 2.979 | 2 | 0.0071 | 0.0092 | 0.0145 | 0.0206 | 0.0300 | 0.0396 | 32% |
| Na–P | 2.994 | 2 | 0.0070 | 0.0087 | 0.0135 | 0.0191 | 0.0278 | 0.0366 | 30% |
| Na–P | 3.004 | 1 | 0.0068 | 0.0084 | 0.0130 | 0.0183 | 0.0266 | 0.0350 | 35% |
| Na–P | 3.014 | 2 | 0.0072 | 0.0092 | 0.0145 | 0.0206 | 0.0301 | 0.0397 | 28% |
| Na–P | 3.018 | 2 | 0.0072 | 0.0093 | 0.0147 | 0.0208 | 0.0304 | 0.0402 | 25% |
| Na–P | 3.019 | 2 | 0.0071 | 0.0092 | 0.0146 | 0.0207 | 0.0303 | 0.0400 | 31% |
| Na–P | 3.020 | 2 | 0.0070 | 0.0091 | 0.0144 | 0.0204 | 0.0298 | 0.0394 | 28% |
| Na–P | 3.038 | 2 | 0.0070 | 0.0090 | 0.0141 | 0.0200 | 0.0292 | 0.0385 | 24% |
| Na–P | 3.066 | 1 | 0.0073 | 0.0096 | 0.0152 | 0.0216 | 0.0316 | 0.0417 | 25% |
| Na–P | 3.111 | 2 | 0.0076 | 0.0098 | 0.0157 | 0.0224 | 0.0327 | 0.0432 | 25% |
| Na–P | 3.112 | 2 | 0.0087 | 0.0124 | 0.0207 | 0.0299 | 0.0440 | 0.0583 | 30% |
| Na–P | 3.192 | 2 | 0.0098 | 0.0148 | 0.0255 | 0.0370 | 0.0547 | 0.0726 | 16% |
| Na–P | 3.213 | 1 | 0.0103 | 0.0167 | 0.0292 | 0.0426 | 0.0630 | 0.0837 | 15% |
| Na–P | 3.270 | 2 | 0.0095 | 0.0142 | 0.0243 | 0.0351 | 0.0519 | 0.0688 | 11% |
| Na–P | 3.283 | 2 | 0.0092 | 0.0147 | 0.0253 | 0.0368 | 0.0543 | 0.0721 | 18% |
| Na–P | 3.321 | 2 | 0.0086 | 0.0127 | 0.0214 | 0.0309 | 0.0455 | 0.0603 | 10% |
| Na–Cu | 2.765 | 1 | 0.0054 | 0.0065 | 0.0099 | 0.0139 | 0.0201 | 0.0265 | 56% |
| Na–Cu | 2.899 | 1 | 0.0061 | 0.0080 | 0.0127 | 0.0181 | 0.0265 | 0.0351 | 49% |
| Na–Cu | 2.910 | 1 | 0.0061 | 0.0077 | 0.0122 | 0.0173 | 0.0253 | 0.0335 | 45% |
| Na–Cu | 2.924 | 1 | 0.0061 | 0.0078 | 0.0124 | 0.0177 | 0.0258 | 0.0341 | 45% |
| Na–Cu | 2.956 | 1 | 0.0062 | 0.0083 | 0.0135 | 0.0194 | 0.0284 | 0.0376 | 37% |
| Na–Cu | 3.019 | 1 | 0.0066 | 0.0089 | 0.0147 | 0.0210 | 0.0309 | 0.0409 | 37% |
| Na–Cu | 3.042 | 1 | 0.0066 | 0.0090 | 0.0148 | 0.0213 | 0.0313 | 0.0414 | 41% |
| Na–Cu | 3.082 | 1 | 0.0065 | 0.0088 | 0.0144 | 0.0206 | 0.0302 | 0.0400 | 38% |
| Na–Cu | 3.083 | 1 | 0.0091 | 0.0165 | 0.0297 | 0.0436 | 0.0647 | 0.0860 | 54% |
| Na–Cu | 3.111 | 2 | 0.0069 | 0.0096 | 0.0159 | 0.0228 | 0.0336 | 0.0445 | 29% |
| Na–Cu | 3.154 | 2 | 0.0075 | 0.0110 | 0.0188 | 0.0272 | 0.0401 | 0.0532 | 26% |
| Na–Cu | 3.272 | 2 | 0.0085 | 0.0147 | 0.0261 | 0.0382 | 0.0566 | 0.0752 | 16% |
| Na–Cu | 3.287 | 2 | 0.0075 | 0.0112 | 0.0192 | 0.0279 | 0.0412 | 0.0546 | 21% |
| Na–Cu | 3.317 | 2 | 0.0087 | 0.0141 | 0.0248 | 0.0363 | 0.0537 | 0.0714 | 19% |
| Na–Cu | 3.378 | 2 | 0.0080 | 0.0122 | 0.0212 | 0.0308 | 0.0455 | 0.0604 | 23% |
| Na–In | 3.336 | 2 | 0.0059 | 0.0079 | 0.0129 | 0.0185 | 0.0271 | 0.0359 | 32% |
| Na–In | 3.348 | 2 | 0.0067 | 0.0098 | 0.0167 | 0.0242 | 0.0358 | 0.0474 | 31% |
| Na–In | 3.405 | 1 | 0.0055 | 0.0074 | 0.0120 | 0.0171 | 0.0251 | 0.0332 | 31% |
| Na–In | 3.410 | 2 | 0.0060 | 0.0081 | 0.0134 | 0.0193 | 0.0283 | 0.0375 | 29% |
| Na–In | 3.432 | 1 | 0.0069 | 0.0102 | 0.0175 | 0.0253 | 0.0374 | 0.0496 | 33% |
| Na–In | 3.465 | 1 | 0.0069 | 0.0104 | 0.0178 | 0.0259 | 0.0383 | 0.0508 | 32% |
| Na–In | 3.479 | 1 | 0.0060 | 0.0082 | 0.0136 | 0.0196 | 0.0288 | 0.0381 | 27% |
| Na–In | 3.527 | 1 | 0.0083 | 0.0140 | 0.0251 | 0.0368 | 0.0546 | 0.0725 | 18% |
| Na–In | 3.553 | 2 | 0.0069 | 0.0111 | 0.0192 | 0.0280 | 0.0414 | 0.0550 | 16% |
| Na–In | 3.596 | 1 | 0.0065 | 0.0099 | 0.0169 | 0.0245 | 0.0362 | 0.0479 | 26% |
| Na–In | 3.643 | 2 | 0.0075 | 0.0121 | 0.0213 | 0.0311 | 0.0461 | 0.0612 | 25% |
| Na–In | 3.654 | 2 | 0.0094 | 0.0190 | 0.0350 | 0.0516 | 0.0768 | 0.1021 | 20% |
| Na–In | 3.853 | 2 | 0.0083 | 0.0144 | 0.0257 | 0.0378 | 0.0561 | 0.0745 | 16% |
| Na–In | 3.986 | 2 | 0.0086 | 0.0151 | 0.0272 | 0.0399 | 0.0592 | 0.0787 | 12% |
| Na–In | 4.158 | 1 | 0.0074 | 0.0118 | 0.0207 | 0.0302 | 0.0447 | 0.0593 | 23% |
| Na–In | 4.172 | 1 | 0.0088 | 0.0160 | 0.0289 | 0.0425 | 0.0632 | 0.0840 | 0% |
| Na–In | 4.254 | 1 | 0.0076 | 0.0122 | 0.0215 | 0.0314 | 0.0466 | 0.0618 | 26% |
| Cu–P | 2.234 | 2 | 0.0024 | 0.0026 | 0.0033 | 0.0043 | 0.0059 | 0.0076 | 74% |
| Cu–P | 2.245 | 1 | 0.0025 | 0.0026 | 0.0033 | 0.0042 | 0.0058 | 0.0075 | 76% |
| Cu–P | 2.264 | 2 | 0.0026 | 0.0028 | 0.0036 | 0.0047 | 0.0066 | 0.0085 | 74% |
| Cu–P | 2.304 | 1 | 0.0029 | 0.0032 | 0.0041 | 0.0055 | 0.0077 | 0.0100 | 71% |
| Cu–P | 2.304 | 1 | 0.0029 | 0.0032 | 0.0042 | 0.0056 | 0.0079 | 0.0103 | 70% |
| Cu–P | 2.307 | 2 | 0.0029 | 0.0031 | 0.0041 | 0.0054 | 0.0076 | 0.0099 | 65% |
| Cu–P | 2.310 | 1 | 0.0030 | 0.0032 | 0.0042 | 0.0056 | 0.0079 | 0.0103 | 75% |
| Cu–P | 2.323 | 2 | 0.0030 | 0.0035 | 0.0048 | 0.0064 | 0.0091 | 0.0119 | 66% |
| Cu–P | 2.327 | 1 | 0.0031 | 0.0033 | 0.0044 | 0.0059 | 0.0083 | 0.0109 | 71% |
| Cu–P | 2.334 | 1 | 0.0031 | 0.0034 | 0.0046 | 0.0062 | 0.0087 | 0.0114 | 65% |
| Cu–P | 2.347 | 1 | 0.0032 | 0.0038 | 0.0054 | 0.0073 | 0.0105 | 0.0137 | 68% |
| Cu–P | 2.350 | 2 | 0.0032 | 0.0036 | 0.0050 | 0.0068 | 0.0097 | 0.0127 | 60% |
| Cu–P | 2.357 | 2 | 0.0032 | 0.0036 | 0.0050 | 0.0067 | 0.0096 | 0.0125 | 62% |
| Cu–P | 2.362 | 2 | 0.0035 | 0.0041 | 0.0060 | 0.0082 | 0.0118 | 0.0155 | 64% |
| Cu–P | 2.403 | 1 | 0.0036 | 0.0045 | 0.0068 | 0.0095 | 0.0137 | 0.0180 | 66% |
| Cu–P | 2.412 | 2 | 0.0038 | 0.0047 | 0.0070 | 0.0097 | 0.0141 | 0.0185 | 53% |
| In–P | 2.552 | 2 | 0.0025 | 0.0027 | 0.0035 | 0.0046 | 0.0064 | 0.0083 | 73% |
| In–P | 2.566 | 2 | 0.0025 | 0.0027 | 0.0036 | 0.0048 | 0.0067 | 0.0088 | 72% |
| In–P | 2.576 | 1 | 0.0025 | 0.0028 | 0.0038 | 0.0051 | 0.0071 | 0.0093 | 75% |
| In–P | 2.580 | 1 | 0.0026 | 0.0030 | 0.0041 | 0.0055 | 0.0078 | 0.0102 | 72% |
| In–P | 2.594 | 1 | 0.0026 | 0.0030 | 0.0040 | 0.0054 | 0.0077 | 0.0101 | 75% |
| In–P | 2.600 | 1 | 0.0027 | 0.0031 | 0.0043 | 0.0059 | 0.0084 | 0.0110 | 75% |
| In–P | 2.605 | 1 | 0.0028 | 0.0032 | 0.0045 | 0.0061 | 0.0087 | 0.0114 | 77% |
| In–P | 2.614 | 2 | 0.0028 | 0.0032 | 0.0044 | 0.0059 | 0.0085 | 0.0111 | 77% |
| In–P | 2.627 | 1 | 0.0030 | 0.0035 | 0.0051 | 0.0071 | 0.0101 | 0.0133 | 81% |
| In–P | 2.631 | 1 | 0.0028 | 0.0032 | 0.0045 | 0.0061 | 0.0087 | 0.0114 | 67% |
| In–P | 2.671 | 1 | 0.0031 | 0.0036 | 0.0053 | 0.0073 | 0.0105 | 0.0137 | 66% |
| In–P | 2.730 | 1 | 0.0031 | 0.0037 | 0.0054 | 0.0075 | 0.0108 | 0.0142 | 70% |
| In–P | 2.869 | 2 | 0.0043 | 0.0070 | 0.0120 | 0.0174 | 0.0256 | 0.0340 | 46% |
| Cu–Cu | 2.545 | 2 | 0.0033 | 0.0046 | 0.0076 | 0.0109 | 0.0160 | 0.0212 | 54% |
| Cu–Cu | 2.589 | 2 | 0.0041 | 0.0069 | 0.0122 | 0.0178 | 0.0263 | 0.0349 | 52% |
| Cu–Cu | 2.715 | 2 | 0.0043 | 0.0066 | 0.0115 | 0.0167 | 0.0248 | 0.0328 | 30% |
| Cu–Cu | 3.007 | 1 | 0.0064 | 0.0122 | 0.0226 | 0.0334 | 0.0498 | 0.0662 | 9% |
| Cu–Cu | 3.091 | 2 | 0.0053 | 0.0094 | 0.0169 | 0.0249 | 0.0370 | 0.0491 | 6% |
| Cu–Cu | 3.193 | 1 | 0.0099 | 0.0284 | 0.0551 | 0.0821 | 0.1228 | 0.1635 | −14% |
| In–Cu | 2.604 | 2 | 0.0025 | 0.0032 | 0.0051 | 0.0072 | 0.0105 | 0.0139 | 72% |
| In–Cu | 2.631 | 1 | 0.0027 | 0.0036 | 0.0058 | 0.0083 | 0.0122 | 0.0161 | 71% |
| In–Cu | 2.686 | 1 | 0.0030 | 0.0044 | 0.0074 | 0.0108 | 0.0159 | 0.0211 | 64% |
| In–Cu | 2.727 | 1 | 0.0031 | 0.0048 | 0.0082 | 0.0118 | 0.0175 | 0.0232 | 50% |
| In–Cu | 2.727 | 2 | 0.0030 | 0.0046 | 0.0078 | 0.0113 | 0.0167 | 0.0221 | 55% |
| In–Cu | 2.760 | 1 | 0.0032 | 0.0048 | 0.0083 | 0.0120 | 0.0177 | 0.0235 | 58% |
| In–Cu | 2.802 | 1 | 0.0037 | 0.0064 | 0.0114 | 0.0167 | 0.0248 | 0.0329 | 46% |
| In–Cu | 2.844 | 2 | 0.0041 | 0.0078 | 0.0142 | 0.0209 | 0.0310 | 0.0412 | 39% |
| In–Cu | 2.904 | 1 | 0.0049 | 0.0101 | 0.0189 | 0.0279 | 0.0416 | 0.0553 | 25% |
| In–In | 2.866 | 1 | 0.0021 | 0.0032 | 0.0055 | 0.0080 | 0.0118 | 0.0156 | 77% |
| In–In | 2.898 | 1 | 0.0022 | 0.0031 | 0.0053 | 0.0076 | 0.0112 | 0.0149 | 72% |
| In–In | 2.902 | 2 | 0.0024 | 0.0037 | 0.0065 | 0.0094 | 0.0140 | 0.0185 | 83% |
| In–In | 2.908 | 1 | 0.0025 | 0.0039 | 0.0069 | 0.0100 | 0.0149 | 0.0197 | 73% |
| In–In | 2.962 | 2 | 0.0028 | 0.0051 | 0.0092 | 0.0136 | 0.0201 | 0.0268 | 68% |
| In–In | 3.009 | 2 | 0.0026 | 0.0042 | 0.0075 | 0.0109 | 0.0162 | 0.0215 | 59% |
| In–In | 3.044 | 2 | 0.0033 | 0.0066 | 0.0121 | 0.0179 | 0.0267 | 0.0355 | 68% |
| In–In | 3.105 | 2 | 0.0026 | 0.0045 | 0.0081 | 0.0118 | 0.0176 | 0.0233 | 64% |
| In–In | 3.428 | 2 | 0.0035 | 0.0078 | 0.0147 | 0.0217 | 0.0324 | 0.0431 | 45% |

Where a shell is narrow, a measurement sees its thermal σ² and the static variance of its lengths added together. By kind, and split at any gap of over 0.2 Å, these are:

| Pair | Contacts in the primitive cell | Mean length (Å) | Static variance (Å²) | Thermal σ² at 20 K (Å²) | At 300 K | Range of lengths (Å) | Range of σ² at 300 K |
| --- | --- | --- | --- | --- | --- | --- | --- |
| Li–Li from 2.67 Å | 1 | 2.674 | 0.0000 | 0.0139 | 0.0218 | 2.674 to 2.674 | 0.0218 to 0.0218 |
| Li–Li from 2.88 Å | 2 | 2.878 | 0.0000 | 0.0150 | 0.0260 | 2.878 to 2.878 | 0.0260 to 0.0260 |
| Li–Li from 3.10 Å | 1 | 3.096 | 0.0000 | 0.0153 | 0.0269 | 3.096 to 3.096 | 0.0269 to 0.0269 |
| Na–Li from 3.18 Å | 16 | 3.284 | 0.0081 | 0.0130 | 0.0303 | 3.182 to 3.493 | 0.0226 to 0.0392 |
| Na–Li from 3.73 Å | 1 | 3.728 | 0.0000 | 0.0130 | 0.0335 | 3.728 to 3.728 | 0.0335 to 0.0335 |
| Na–Li from 4.06 Å | 1 | 4.061 | 0.0000 | 0.0153 | 0.0400 | 4.061 to 4.061 | 0.0400 to 0.0400 |
| Li–P | 28 | 2.622 | 0.0200 | 0.0099 | 0.0193 | 2.408 to 3.019 | 0.0101 to 0.0473 |
| Li–Cu from 2.41 Å | 19 | 2.638 | 0.0066 | 0.0089 | 0.0171 | 2.411 to 2.738 | 0.0107 to 0.0211 |
| Li–Cu from 2.97 Å | 4 | 2.980 | 0.0000 | 0.0106 | 0.0256 | 2.973 to 2.987 | 0.0218 to 0.0293 |
| Li–In | 17 | 3.183 | 0.0646 | 0.0100 | 0.0256 | 2.798 to 3.550 | 0.0132 to 0.0360 |
| Na–Na | 10 | 3.410 | 0.0087 | 0.0091 | 0.0270 | 3.306 to 3.537 | 0.0250 to 0.0302 |
| Na–P | 38 | 3.057 | 0.0174 | 0.0076 | 0.0237 | 2.827 to 3.321 | 0.0132 to 0.0426 |
| Na–Cu | 21 | 3.129 | 0.0294 | 0.0073 | 0.0266 | 2.765 to 3.378 | 0.0139 to 0.0436 |
| Na–In | 25 | 3.642 | 0.0762 | 0.0073 | 0.0302 | 3.336 to 4.254 | 0.0171 to 0.0516 |
| Cu–P | 24 | 2.325 | 0.0025 | 0.0031 | 0.0064 | 2.234 to 2.412 | 0.0042 to 0.0097 |
| In–P | 17 | 2.636 | 0.0091 | 0.0029 | 0.0071 | 2.552 to 2.869 | 0.0046 to 0.0174 |
| Cu–Cu from 2.54 Å | 6 | 2.616 | 0.0052 | 0.0039 | 0.0151 | 2.545 to 2.715 | 0.0109 to 0.0178 |
| Cu–Cu from 3.01 Å | 4 | 3.095 | 0.0043 | 0.0067 | 0.0413 | 3.007 to 3.193 | 0.0249 to 0.0821 |
| In–Cu | 12 | 2.738 | 0.0088 | 0.0033 | 0.0139 | 2.604 to 2.904 | 0.0072 to 0.0279 |
| In–In from 2.87 Å | 13 | 2.978 | 0.0061 | 0.0026 | 0.0118 | 2.866 to 3.105 | 0.0076 to 0.0179 |
| In–In from 3.43 Å | 2 | 3.428 | 0.0000 | 0.0035 | 0.0217 | 3.428 to 3.428 | 0.0217 to 0.0217 |

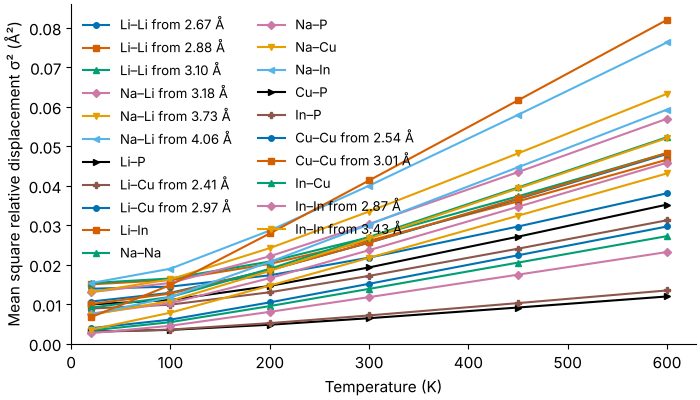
The mean σ² of each kind of near contact in S17. A stiff bond has a small value that rises slowly.

#### Pair distribution

Every pair within 13.5 Å adds a Gaussian of variance σ² at its distance. With ρᵢⱼ(r) the pairs of two elements per Å and per atom, each counted from both of its atoms, ρ the atoms per Å³ and w an element's weight, G(r) = Σ wᵢ·wⱼ·ρᵢⱼ(r)/(⟨w⟩²·r) − 4πr·ρ. Here ρ = 1/18.783. For X-rays w is taken as the atomic number, and for neutrons it is the natural element's scattering length in pymatgen's table. That length is negative for Li, whose pairs with the other elements give negative peaks. At 300 K, in 1/Å²:

| r (Å) | X-rays | neutrons |
| --- | --- | --- |
| 1.20 | −0.80 | −0.80 |
| 1.30 | −0.87 | −0.87 |
| 1.40 | −0.94 | −0.94 |
| 1.50 | −1.00 | −1.00 |
| 1.60 | −1.07 | −1.07 |
| 1.70 | −1.14 | −1.14 |
| 1.80 | −1.20 | −1.20 |
| 1.90 | −1.27 | −1.27 |
| 2.00 | −1.34 | −1.34 |
| 2.10 | −1.33 | −1.21 |
| 2.20 | −0.71 | 0.62 |
| 2.30 | 0.12 | 2.81 |
| 2.40 | −0.18 | 1.15 |
| 2.50 | 0.48 | −0.14 |
| 2.60 | 1.91 | 0.40 |
| 2.70 | 1.45 | 0.05 |
| 2.80 | 1.58 | 0.22 |
| 2.90 | 2.27 | 0.81 |
| 3.00 | 1.85 | 0.95 |
| 3.10 | 0.76 | 0.53 |
| 3.20 | −0.17 | −0.08 |
| 3.30 | −0.57 | −0.55 |
| 3.40 | −0.67 | −0.89 |
| 3.50 | −0.85 | −1.24 |
| 3.60 | −1.10 | −1.52 |
| 3.70 | −1.18 | −1.54 |
| 3.80 | −0.80 | −0.96 |
| 3.90 | 0.30 | 0.86 |
| 4.00 | 1.27 | 2.59 |
| 4.10 | 0.74 | 1.73 |
| 4.20 | −0.14 | 0.38 |
| 4.30 | −0.36 | 0.13 |
| 4.40 | −0.53 | 0.00 |
| 4.50 | −0.61 | 0.04 |
| 4.60 | −0.19 | 0.45 |
| 4.70 | 0.48 | 0.52 |
| 4.80 | 1.05 | 0.45 |
| 4.90 | 1.23 | 0.67 |
| 5.00 | 0.93 | 0.69 |
| 5.10 | 0.39 | 0.17 |
| 5.20 | −0.04 | −0.46 |
| 5.30 | −0.23 | −0.73 |
| 5.40 | −0.34 | −0.76 |
| 5.50 | −0.51 | −0.77 |
| 5.60 | −0.72 | −0.79 |
| 5.70 | −0.90 | −0.78 |
| 5.80 | −0.95 | −0.66 |
| 5.90 | −0.69 | −0.22 |
| 6.00 | −0.13 | 0.59 |
| 6.10 | 0.47 | 1.15 |
| 6.20 | 0.80 | 0.79 |
| 6.30 | 0.91 | 0.13 |
| 6.40 | 0.87 | −0.17 |
| 6.50 | 0.59 | −0.35 |
| 6.60 | 0.13 | −0.59 |
| 6.70 | −0.27 | −0.66 |
| 6.80 | −0.43 | −0.32 |
| 6.90 | −0.36 | 0.33 |
| 7.00 | −0.23 | 0.82 |
| 7.10 | −0.13 | 0.94 |
| 7.20 | −0.15 | 0.70 |
| 7.30 | −0.39 | 0.11 |
| 7.40 | −0.60 | −0.49 |
| 7.50 | −0.52 | −0.76 |
| 7.60 | −0.26 | −0.77 |
| 7.70 | −0.08 | −0.63 |
| 7.80 | 0.00 | −0.39 |
| 7.90 | 0.06 | −0.12 |
| 8.00 | 0.08 | 0.00 |

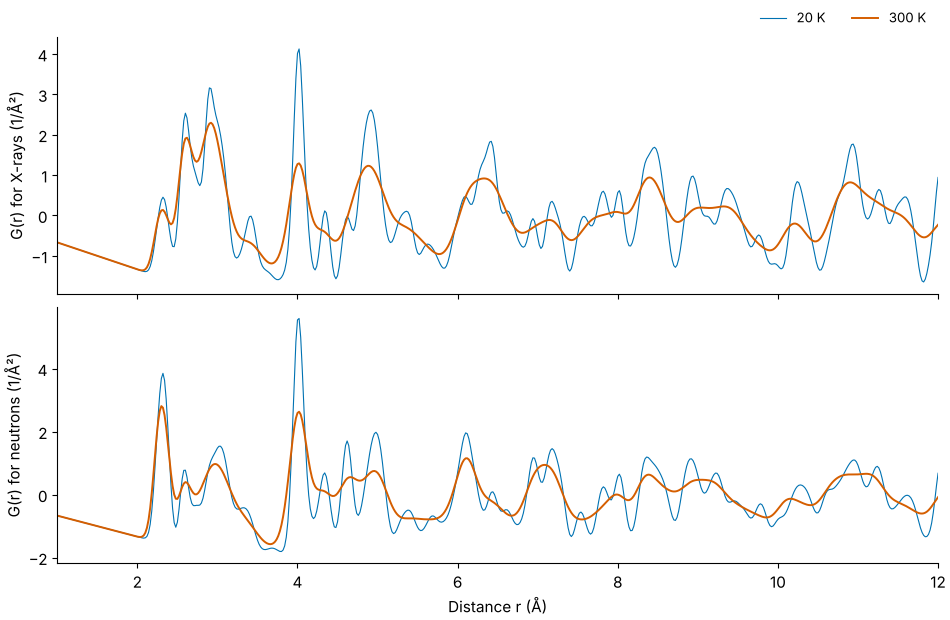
The reduced pair distribution function of S17 at 20 and 300 K, weighted for X-rays and for neutrons. The peaks' widths come from harmonic vibration alone, with no instrument's blur.

#### Kinetic energies and isotopes

An atom's kinetic energy K is half of its share of every mode's energy, and its mean force constant is its mass times its mean square angular frequency. K exceeds the classical 3kT/2 by an amount that, when hot, goes as the force constant over the mass, so among one element's sites the stiffest draws the heavy isotopes most. Modes too soft to count elsewhere are given their classical energy here. For a nominal isotope one unit heavier than the element's mean mass m, whether or not it has one, ln β = (K/kT − 3/2)/(m + 1), to first order in the mass. For the first site below at 300 K that is (45.625/25.852 − 1.5)/(6.94 + 1) = 33.36×10⁻³. Between two phases at equilibrium the difference of their 1000 ln β is the vibrational part of the fractionation, per thousand. In the heaviest elements the nucleus's size matters more.

| Element | Atoms | Nearest neighbour (Å) | K at 20 K (meV) | K at 300 K | K at 600 K | Force constant (N/m) | 1000 ln β at 300 K | At 600 K |
| --- | --- | --- | --- | --- | --- | --- | --- | --- |
| Li | 1 | 2.556 | 28.040 | 45.625 | 81.086 | 39 | 33.36 | 8.60 |
| Li | 1 | 2.559 | 24.017 | 43.937 | 80.200 | 29 | 25.13 | 6.44 |
| Li | 1 | 2.523 | 34.022 | 48.533 | 82.635 | 57 | 47.53 | 12.37 |
| Li | 1 | 2.488 | 32.775 | 47.919 | 82.308 | 53 | 44.53 | 11.58 |
| Li | 1 | 2.411 | 33.070 | 48.136 | 82.433 | 54 | 45.59 | 11.88 |
| Li | 1 | 2.408 | 34.195 | 48.622 | 82.685 | 57 | 47.96 | 12.49 |
| Li | 1 | 2.605 | 22.804 | 43.395 | 79.914 | 26 | 22.49 | 5.74 |
| Li | 1 | 2.557 | 26.844 | 44.962 | 80.730 | 35 | 30.13 | 7.73 |
| Na | 1 | 2.994 | 14.358 | 40.615 | 78.482 | 34 | 2.96 | 0.75 |
| Na | 1 | 2.827 | 13.666 | 40.561 | 78.457 | 33 | 2.88 | 0.73 |
| Na | 1 | 2.874 | 14.685 | 40.742 | 78.548 | 36 | 3.17 | 0.80 |
| Na | 1 | 2.765 | 13.178 | 40.402 | 78.375 | 30 | 2.62 | 0.66 |
| Na | 1 | 2.925 | 14.613 | 40.681 | 78.516 | 35 | 3.07 | 0.77 |
| Na | 1 | 2.872 | 14.981 | 40.812 | 78.583 | 38 | 3.28 | 0.83 |
| Na | 1 | 2.899 | 12.578 | 40.275 | 78.311 | 28 | 2.41 | 0.61 |
| Na | 1 | 2.910 | 12.850 | 40.291 | 78.319 | 28 | 2.44 | 0.61 |
| P | 1 | 2.304 | 24.030 | 44.017 | 80.243 | 133 | 6.34 | 1.63 |
| P | 1 | 2.234 | 24.952 | 44.713 | 80.619 | 152 | 7.18 | 1.85 |
| P | 1 | 2.566 | 21.104 | 42.937 | 79.680 | 105 | 5.03 | 1.28 |
| P | 1 | 2.310 | 22.262 | 43.323 | 79.881 | 115 | 5.50 | 1.41 |
| P | 1 | 2.605 | 21.572 | 43.033 | 79.725 | 107 | 5.15 | 1.31 |
| P | 1 | 2.304 | 25.706 | 44.753 | 80.627 | 152 | 7.23 | 1.86 |
| P | 1 | 2.307 | 23.763 | 44.080 | 80.282 | 135 | 6.41 | 1.65 |
| P | 1 | 2.327 | 24.534 | 44.144 | 80.304 | 136 | 6.49 | 1.66 |
| P | 1 | 2.552 | 21.725 | 43.156 | 79.793 | 111 | 5.30 | 1.35 |
| P | 1 | 2.264 | 23.519 | 44.062 | 80.273 | 135 | 6.39 | 1.64 |
| P | 1 | 2.362 | 21.099 | 42.991 | 79.709 | 107 | 5.10 | 1.30 |
| P | 1 | 2.245 | 23.929 | 44.143 | 80.316 | 137 | 6.49 | 1.67 |
| Cu | 1 | 2.323 | 10.780 | 40.125 | 78.239 | 69 | 0.81 | 0.20 |
| Cu | 1 | 2.347 | 11.923 | 40.241 | 78.296 | 75 | 0.88 | 0.22 |
| Cu | 1 | 2.310 | 11.794 | 40.260 | 78.307 | 76 | 0.89 | 0.23 |
| Cu | 1 | 2.304 | 13.508 | 40.701 | 78.534 | 99 | 1.15 | 0.29 |
| Cu | 1 | 2.234 | 14.244 | 41.014 | 78.698 | 116 | 1.34 | 0.34 |
| Cu | 1 | 2.304 | 12.647 | 40.471 | 78.415 | 87 | 1.01 | 0.26 |
| Cu | 1 | 2.327 | 11.498 | 40.197 | 78.276 | 73 | 0.85 | 0.22 |
| Cu | 1 | 2.334 | 11.951 | 40.294 | 78.325 | 78 | 0.91 | 0.23 |
| Cu | 1 | 2.264 | 13.011 | 40.653 | 78.511 | 97 | 1.12 | 0.29 |
| Cu | 1 | 2.245 | 12.905 | 40.570 | 78.466 | 92 | 1.07 | 0.27 |
| In | 1 | 2.566 | 11.302 | 40.206 | 78.281 | 133 | 0.48 | 0.12 |
| In | 1 | 2.798 | 7.983 | 39.452 | 77.895 | 62 | 0.23 | 0.06 |
| In | 1 | 2.627 | 8.474 | 39.573 | 77.956 | 73 | 0.27 | 0.07 |
| In | 1 | 2.605 | 8.591 | 39.587 | 77.964 | 74 | 0.27 | 0.07 |
| In | 1 | 2.614 | 9.649 | 39.805 | 78.075 | 95 | 0.34 | 0.09 |
| In | 1 | 2.580 | 9.925 | 39.814 | 78.079 | 96 | 0.35 | 0.09 |
| In | 1 | 2.552 | 11.447 | 40.271 | 78.314 | 139 | 0.50 | 0.13 |
| In | 1 | 2.600 | 10.382 | 39.911 | 78.127 | 104 | 0.38 | 0.10 |
| In | 1 | 2.727 | 9.572 | 39.702 | 78.021 | 85 | 0.31 | 0.08 |
| In | 1 | 2.686 | 8.717 | 39.577 | 77.958 | 73 | 0.27 | 0.07 |

### Limits

As a test, six supercells were drawn from the harmonic phonons' own distribution of displacements, with zero-point motion. This is the rms force that the harmonic constants miss in them, as a share of the whole, at the first of 100, 300 and 600 K where it passes 40%. The test's supercell is smaller than the phonons', and has harmonic constants of its own. A large share need not shift an element's mean frequency much.

| T (K) | All atoms of S17 | Li | Na | P | Cu | In |
| --- | --- | --- | --- | --- | --- | --- |
| 600 | 39% | 39% | 37% | 36% | 43% | 41% |

The motion is harmonic, so the peaks are symmetric. These values have no error bar of their own. For these phonons DFT's structure of S17 was relaxed afresh in the learned potential, which changed it by 0.8% in volume and up to 0.30 Å in an atom's place. The phonons are those of the result, which can differ from the search's structure too. For Cu in S17 43% of the rms force isn't harmonic at 600 K, so that element's motion is rough from there. No separate long-range electric term is added to the phonons, so the splitting of longitudinal from transverse optical modes is missing at Γ and rough near it. The Li–In shell has no clear end, as the next distance after 3.550 Å is 3.714 Å. Neutrons are strongly absorbed by natural In, and that absorption is left out.

## Optical properties of Na4Li4In5Cu5P6 in polymorph S17

It is one ordered structure, in space group Pm.

#### Set-up

The cell has 48 atoms, and these vectors in Å, which fix the axes x, y and z and all fractional coordinates: a₁ = (0.0000, -3.9655, 0.0000); a₂ = (-14.6008, 0.0000, -0.0058); a₃ = (1.4797, 0.0000, -15.4425). The ground state is that of r²SCAN+rVV10 in VASP, at 600 eV on an 8×3×2 mesh, with 380 valence electrons.

```
       N       E                     dE             d eps       ncg     rms          rms(c)
DAV:   1    -0.512401569174E+03   -0.51240E+03   -0.13612E+01 15768   0.516E+01    0.142E+01
DAV:   2    -0.511705939997E+03    0.69563E+00   -0.12265E+01 15912   0.512E+01    0.100E+01
DAV:   3    -0.511277150808E+03    0.42879E+00   -0.42595E+00 16336   0.263E+01    0.364E+00
DAV:   4    -0.511274542915E+03    0.26079E-02   -0.10005E+00 17408   0.115E+01    0.347E+00
DAV:   5    -0.511314669546E+03   -0.40127E-01   -0.40035E-01 18144   0.464E+00    0.305E+00
DAV:   6    -0.511322137221E+03   -0.74677E-02   -0.17021E-01 16176   0.471E+00    0.178E+00
DAV:   7    -0.511322217300E+03   -0.80079E-04   -0.59514E-02 15776   0.353E+00    0.791E-01
DAV:   8    -0.511319554596E+03    0.26627E-02   -0.34047E-02 15872   0.282E+00    0.398E-01
DAV:   9    -0.511319963433E+03   -0.40884E-03   -0.11428E-02 16880   0.108E+00    0.336E-01
DAV:  10    -0.511320278027E+03   -0.31459E-03   -0.40776E-03 17056   0.558E-01    0.311E-01
DAV:  11    -0.511320326917E+03   -0.48890E-04   -0.75748E-04 14136   0.143E-01    0.329E-01
DAV:  12    -0.511320416425E+03   -0.89508E-04   -0.95769E-05 11848   0.121E-01    0.385E-01
DAV:  13    -0.511319774039E+03    0.64239E-03   -0.13959E-03 13152   0.554E-01    0.202E-01
DAV:  14    -0.511319689145E+03    0.84894E-04   -0.48412E-04 13912   0.186E-01    0.207E-01
DAV:  15    -0.511319692641E+03   -0.34965E-05   -0.10627E-04 11072   0.945E-02
   1 F= -.51131969E+03 E0= -.51130139E+03  d E =-.365954E-01
```

Its density was then held while many empty bands were found on other meshes. ε₂ is the sum of the squared dipoles of all the vertical transitions at each energy, broadened by Gaussians of 0.2 eV, and ε₁ follows from it by the Kramers–Kronig relation. This treats electrons and holes as independent, so it has no excitons, no local fields and no transitions that need a phonon. These are the optical run's main settings.

```
ENCUT = 600
NBANDS = 442
ISMEAR = 0
SIGMA = 0.2
METAGGA = R2SCAN
LUSE_VDW = True
BPARAM = 11.95
CPARAM = 0.0093
ICHARG = 11
LOPTICS = True
OMEGAMAX = 120
NEDOS = 12001
CSHIFT = 0.01
```

#### Convergence

Bands cross the Fermi level, so there is no gap, and the free electrons screen light with a plasma energy ωp, which their velocities at the Fermi level set. The run has no spin. Magnetic order or a larger cell, which it doesn't allow, could open a gap. A run is complete up to its top band's lowest level, measured from the Fermi level, and VASP rounds the number of bands up to suit its processors.

On the 7×2×2 mesh VASP gives this tensor of ωp², in eV²:

```
 plasma frequency squared (from intraband transitions)
       0.000       0.000       0.000
       0.000       3.638       0.000
       0.000       0.000       0.000
```

On the 8×2×2 mesh VASP gives this tensor of ωp², in eV²:

```
 plasma frequency squared (from intraband transitions)
       0.000       0.000       0.000
       0.000       6.946       0.000
       0.000       0.000       0.000
```

On the 8×3×2 mesh VASP gives this tensor of ωp², in eV²:

```
 plasma frequency squared (from intraband transitions)
       1.055       0.000       0.076
       0.000       7.193       0.000
       0.076       0.000       0.123
```

| Mesh | Distinct points | Bands | Complete to (eV) | ωp² along x (eV²) | Along y | Along z |
| --- | --- | --- | --- | --- | --- | --- |
| 7×2×2 | 16 | 448 | 21.39 | 0.00 | 3.64 | 0.00 |
| 8×2×2 | 20 | 448 | 21.43 | 0.00 | 6.95 | 0.00 |
| 8×3×2 | 20 | 448 | 21.41 | 1.05 | 7.19 | 0.12 |

A metal's sums are rough, so the meshes are averaged. The free electrons add −ωp² / (ω (ω + iγ)) to the tensor, with an assumed damping γ of 0.1 eV. VASP's mean ωp² is 2.106 eV², whose root is 1.45 eV. That is rough, and its filling is smeared by 0.2 eV. The calculation of the carriers, which interpolates the bands to a far denser mesh, gave principal plasma energies of 0.355, 1.280 and 3.093 eV. Those are used from here on, along their own axes: 0.355 eV along (0.01, 0.00, 1.00), 1.280 eV along (1.00, 0.00, -0.01) and 3.093 eV along (0.00, 1.00, 0.00).

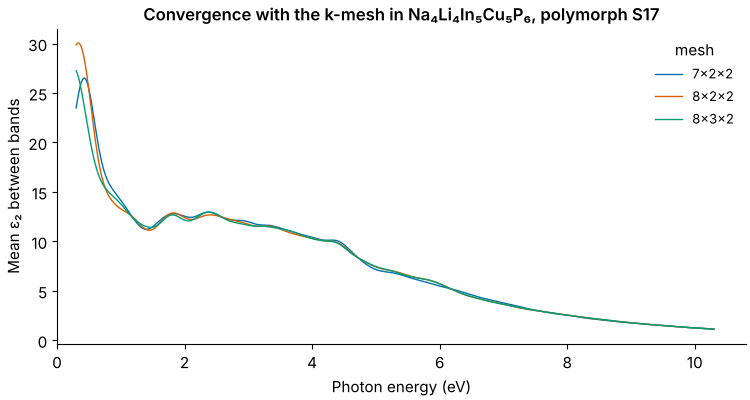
The mean ε₂ of transitions between bands on each k-mesh, as calculated, with no shift and no further smoothing.

#### The spectrum

 These are rows of VASP's imaginary part, every 0.1 eV and then every 0.5, on the 8×3×2 mesh, which has only the transitions between bands.

```
  frequency dependent IMAGINARY DIELECTRIC FUNCTION (independent particle, no local field effects) density-density
     E(ev)      X         Y         Z
    0.100000   16.729659   25.486518    7.460838
    0.200000   30.741289   34.457338   12.062872
    0.300000   40.194571   29.140613   12.433094
    0.400000   42.676135   21.230504   10.056790
    0.500000   37.689557   17.112547    7.866933
    0.600000   29.438887   16.500399    7.452400
    0.700000   22.313453   17.044004    8.620481
    0.800000   17.806329   17.040207   10.342505
    0.900000   15.683986   16.140857   11.499528
    1.000000   14.862812   14.628366   11.871937
    1.100000   14.337330   12.703780   12.023686
    1.200000   13.809669   10.885893   12.236447
    1.300000   13.345340    9.733839   12.352572
    1.400000   13.011514    9.296414   12.193057
    1.500000   12.897644    9.439961   11.949648
    1.600000   13.080988    9.965259   12.230154
    1.700000   13.358172   10.370053   13.296859
    1.800000   13.331441   10.325102   14.369542
    1.900000   12.936504   10.059345   14.509072
    2.000000   12.576253    9.917498   13.960171
    2.100000   12.603622   10.008717   13.721615
    2.200000   12.908103   10.293195   14.141891
    2.300000   13.140986   10.647146   14.721417
    2.400000   13.154777   10.828607   14.919824
    2.500000   13.014888   10.690301   14.607017
    2.600000   12.721303   10.444366   14.022471
    2.700000   12.236868   10.392768   13.587041
    2.800000   11.703696   10.503013   13.474020
    2.900000   11.355950   10.528638   13.421010
    3.000000   11.245854   10.422131   13.231016
    3.100000   11.216884   10.379189   13.062128
    3.200000   11.110806   10.471909   13.031551
    3.300000   10.919895   10.579919   12.989023
    3.400000   10.744767   10.656460   12.779721
    3.500000   10.645180   10.698936   12.467444
    3.600000   10.602378   10.633804   12.193984
    3.700000   10.571530   10.395785   11.958933
    3.800000   10.493099   10.026972   11.687486
    3.900000   10.313374    9.759826   11.360409
    4.000000   10.028251    9.859097   10.939305
    4.100000    9.676396   10.319217   10.404460
    4.200000    9.313875   10.936073    9.913882
    4.300000    9.002992   11.416698    9.590692
    4.400000    8.768189   11.368210    9.296554
    4.500000    8.584100   10.685434    8.871936
    4.600000    8.446606    9.760483    8.366873
    4.700000    8.364587    8.977884    7.904476
    4.800000    8.277058    8.374433    7.516926
    4.900000    8.111404    7.874662    7.197281
    5.000000    7.888109    7.502582    6.972685
    5.100000    7.666143    7.284287    6.837309
    5.200000    7.464938    7.132811    6.717060
    5.300000    7.264470    6.947995    6.557475
    5.400000    7.016714    6.736026    6.375238
    5.500000    6.715393    6.583208    6.223469
    5.600000    6.421133    6.559493    6.118425
    5.700000    6.162713    6.634729    6.007101
    5.800000    5.924540    6.685182    5.827462
    5.900000    5.712993    6.573290    5.586211
    6.000000    5.524408    6.252257    5.340207
    6.100000    5.320632    5.805727    5.130862
    6.200000    5.084697    5.351561    4.954235
    6.300000    4.831068    4.950913    4.783970
    6.400000    4.588327    4.625002    4.619729
    6.500000    4.385611    4.371964    4.471976
    6.600000    4.214449    4.159572    4.325499
    6.700000    4.045723    3.965736    4.167744
    6.800000    3.888713    3.792265    4.016407
    6.900000    3.771786    3.626108    3.891998
    7.000000    3.671904    3.453039    3.780920
    7.100000    3.544666    3.290714    3.653447
    7.200000    3.396164    3.158491    3.520097
    7.300000    3.247806    3.050509    3.415365
    7.400000    3.100001    2.963796    3.324475
    7.500000    2.964834    2.901922    3.204819
    7.600000    2.860155    2.844507    3.058925
    7.700000    2.773718    2.767721    2.923153
    7.800000    2.678933    2.679525    2.810689
    7.900000    2.574233    2.601937    2.706477
    8.000000    2.478128    2.544307    2.597654
    8.100000    2.394820    2.502147    2.477205
    8.200000    2.316372    2.455228    2.350334
    8.300000    2.242909    2.381395    2.241982
    8.400000    2.175840    2.283763    2.167032
    8.500000    2.108577    2.179278    2.113480
    8.600000    2.034172    2.075896    2.060892
    8.700000    1.951012    1.979520    1.997632
    8.800000    1.864806    1.900727    1.927607
    8.900000    1.787727    1.840561    1.858428
    9.000000    1.726509    1.782150    1.788454
    9.100000    1.675888    1.716334    1.714659
    9.200000    1.626973    1.653019    1.645202
    9.300000    1.574016    1.593209    1.595950
    9.400000    1.517699    1.524006    1.568378
    9.500000    1.466734    1.443446    1.542582
    9.600000    1.426022    1.366396    1.500571
    9.700000    1.387295    1.304637    1.443106
    9.800000    1.344461    1.257010    1.383563
    9.900000    1.303079    1.219878    1.333644
   10.000000    1.267098    1.192574    1.292237
   10.100000    1.233322    1.171602    1.249787
   10.200000    1.196657    1.147358    1.203769
   10.300000    1.154414    1.110848    1.159545
   10.500000    1.070624    1.025443    1.077165
   11.000000    0.913033    0.920885    0.911064
   11.500000    0.816041    0.789724    0.777906
   12.000000    0.709053    0.661600    0.694180
   12.500000    0.623661    0.558062    0.636748
   13.000000    0.567505    0.490532    0.577516
   13.500000    0.514554    0.446691    0.511986
   14.000000    0.466896    0.416686    0.465032
   14.500000    0.429138    0.405902    0.416297
   15.000000    0.417606    0.376612    0.388960
   15.500000    0.427388    0.359015    0.409791
   16.000000    0.395726    0.355330    0.373851
   16.500000    0.370916    0.332452    0.356842
   17.000000    0.376236    0.322154    0.352160
   17.500000    0.335504    0.335284    0.345577
   18.000000    0.316865    0.326746    0.324082
   18.500000    0.297269    0.291429    0.301471
   19.000000    0.297983    0.282427    0.304233
   19.500000    0.279154    0.270526    0.290668
   20.000000    0.273659    0.259449    0.277830
   20.500000    0.253319    0.244081    0.260780
   21.000000    0.242740    0.232201    0.247727
```

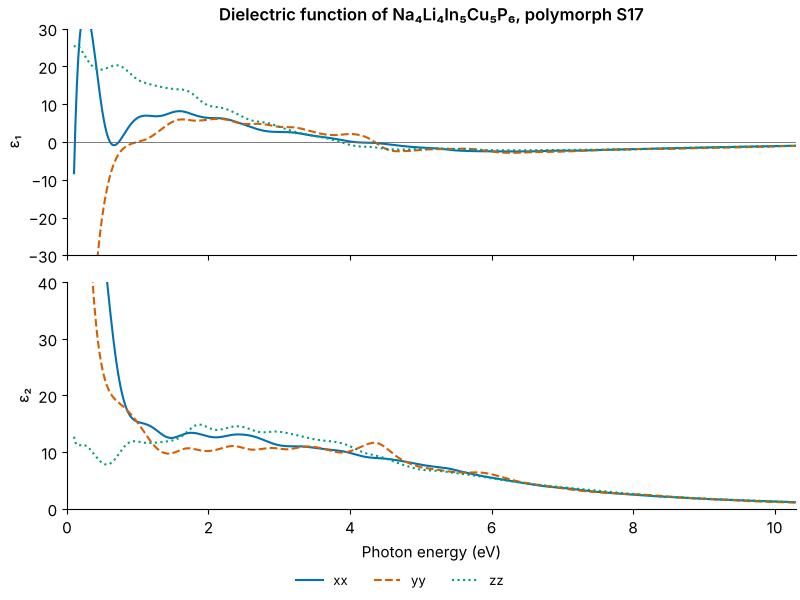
The real (top) and imaginary (bottom) diagonal parts of the dielectric tensor from independent transitions in r²SCAN+rVV10, with the free electrons' term. It is drawn from 0.1 eV, with the scales cut.

The table gives the tensor that results, in the axes above, each value as a mean over 0.02 eV. The complex index is n + ik = √ε, the absorption coefficient is α = 4πk/λ, and the reflectance face on is |(√ε − 1)/(√ε + 1)|². In the table n, k and α are those of the mean of the tensor's diagonal, and R is the mean over its three principal polarisations.

| Energy (eV) | ε₁ xx | ε₁ yy | ε₁ zz | ε₂ xx | ε₂ yy | ε₂ zz | n | k | α (1/µm) | R (%) |
| --- | --- | --- | --- | --- | --- | --- | --- | --- | --- | --- |
| 0.2 | 31.10 | -156.14 | 24.42 | 50.80 | 121.95 | 11.24 | 4.264 | 7.192 | 14.58 | 67.2 |
| 0.3 | 33.59 | -71.71 | 21.41 | 51.43 | 56.12 | 10.83 | 4.140 | 4.765 | 14.49 | 65.3 |
| 0.4 | 22.15 | -37.35 | 19.48 | 53.50 | 34.07 | 9.37 | 4.109 | 3.932 | 15.94 | 63.1 |
| 0.5 | 8.16 | -19.59 | 19.19 | 47.56 | 24.69 | 8.07 | 3.840 | 3.487 | 17.67 | 60.1 |
| 0.6 | 0.31 | -9.60 | 19.84 | 36.14 | 20.71 | 7.91 | 3.563 | 3.029 | 18.42 | 56.5 |
| 0.7 | -0.62 | -4.22 | 20.30 | 25.75 | 19.06 | 9.08 | 3.453 | 2.601 | 18.46 | 52.9 |
| 0.8 | 1.83 | -1.68 | 19.62 | 19.26 | 17.99 | 10.80 | 3.457 | 2.316 | 18.78 | 49.7 |
| 0.9 | 4.64 | -0.56 | 17.99 | 16.29 | 16.72 | 11.82 | 3.465 | 2.156 | 19.67 | 47.1 |
| 1.0 | 6.40 | 0.02 | 16.51 | 15.33 | 15.17 | 11.86 | 3.442 | 2.051 | 20.79 | 45.4 |
| 1.1 | 6.96 | 0.57 | 15.66 | 14.99 | 13.38 | 11.64 | 3.402 | 1.960 | 21.85 | 44.0 |
| 1.2 | 6.87 | 1.53 | 15.14 | 14.43 | 11.62 | 11.61 | 3.365 | 1.865 | 22.68 | 42.4 |
| 1.3 | 6.83 | 2.87 | 14.69 | 13.51 | 10.35 | 11.71 | 3.355 | 1.767 | 23.29 | 40.6 |
| 1.4 | 7.27 | 4.28 | 14.31 | 12.70 | 9.77 | 11.86 | 3.387 | 1.689 | 23.97 | 39.4 |
| 1.5 | 7.92 | 5.42 | 14.05 | 12.52 | 9.85 | 12.09 | 3.450 | 1.665 | 25.31 | 39.2 |
| 1.6 | 8.16 | 5.95 | 13.93 | 12.91 | 10.34 | 12.61 | 3.501 | 1.707 | 27.68 | 39.8 |
| 1.7 | 7.80 | 5.86 | 13.53 | 13.33 | 10.66 | 13.60 | 3.502 | 1.789 | 30.83 | 40.5 |
| 1.8 | 7.16 | 5.64 | 12.36 | 13.37 | 10.54 | 14.60 | 3.444 | 1.864 | 34.00 | 40.7 |
| 1.9 | 6.63 | 5.70 | 10.76 | 13.10 | 10.26 | 14.80 | 3.359 | 1.894 | 36.46 | 40.4 |
| 2.0 | 6.37 | 5.94 | 9.66 | 12.76 | 10.19 | 14.30 | 3.297 | 1.883 | 38.17 | 40.0 |
| 2.1 | 6.31 | 6.12 | 9.27 | 12.60 | 10.37 | 13.92 | 3.278 | 1.875 | 39.91 | 39.8 |
| 2.2 | 6.21 | 6.06 | 8.97 | 12.72 | 10.72 | 14.05 | 3.275 | 1.908 | 42.55 | 40.2 |
| 2.3 | 5.85 | 5.68 | 8.35 | 12.98 | 11.03 | 14.39 | 3.243 | 1.973 | 45.99 | 40.7 |
| 2.4 | 5.26 | 5.14 | 7.45 | 13.11 | 11.01 | 14.55 | 3.174 | 2.031 | 49.40 | 41.0 |
| 2.5 | 4.61 | 4.79 | 6.49 | 13.07 | 10.70 | 14.40 | 3.088 | 2.060 | 52.20 | 40.9 |
| 2.6 | 3.95 | 4.76 | 5.75 | 12.88 | 10.44 | 13.97 | 3.013 | 2.063 | 54.37 | 40.7 |
| 2.7 | 3.34 | 4.81 | 5.39 | 12.52 | 10.47 | 13.58 | 2.959 | 2.060 | 56.36 | 40.5 |
| 2.8 | 2.91 | 4.65 | 5.15 | 12.03 | 10.65 | 13.50 | 2.917 | 2.067 | 58.66 | 40.5 |
| 2.9 | 2.70 | 4.30 | 4.69 | 11.54 | 10.72 | 13.60 | 2.870 | 2.083 | 61.23 | 40.6 |
| 3.0 | 2.65 | 4.00 | 4.02 | 11.20 | 10.59 | 13.59 | 2.817 | 2.093 | 63.64 | 40.5 |
| 3.1 | 2.62 | 3.92 | 3.37 | 11.05 | 10.49 | 13.39 | 2.775 | 2.097 | 65.89 | 40.4 |
| 3.2 | 2.49 | 3.87 | 2.82 | 11.03 | 10.62 | 13.11 | 2.743 | 2.113 | 68.52 | 40.6 |
| 3.3 | 2.22 | 3.58 | 2.34 | 11.01 | 10.87 | 12.83 | 2.701 | 2.141 | 71.63 | 40.9 |
| 3.4 | 1.90 | 3.09 | 1.91 | 10.91 | 10.99 | 12.52 | 2.646 | 2.168 | 74.72 | 41.2 |
| 3.5 | 1.60 | 2.58 | 1.57 | 10.75 | 10.90 | 12.25 | 2.586 | 2.184 | 77.49 | 41.3 |
| 3.6 | 1.34 | 2.15 | 1.25 | 10.58 | 10.66 | 12.07 | 2.530 | 2.195 | 80.08 | 41.4 |
| 3.7 | 1.09 | 1.88 | 0.85 | 10.45 | 10.33 | 11.95 | 2.475 | 2.204 | 82.64 | 41.5 |
| 3.8 | 0.79 | 1.83 | 0.34 | 10.32 | 10.01 | 11.79 | 2.422 | 2.210 | 85.11 | 41.6 |
| 3.9 | 0.45 | 1.98 | -0.24 | 10.13 | 9.91 | 11.49 | 2.373 | 2.215 | 87.54 | 41.7 |
| 4.0 | 0.13 | 2.09 | -0.78 | 9.85 | 10.15 | 11.02 | 2.327 | 2.221 | 90.05 | 42.0 |
| 4.1 | -0.09 | 1.96 | -1.13 | 9.50 | 10.62 | 10.42 | 2.284 | 2.229 | 92.61 | 42.3 |
| 4.2 | -0.17 | 1.48 | -1.25 | 9.19 | 11.16 | 9.89 | 2.248 | 2.243 | 95.48 | 42.6 |
| 4.3 | -0.21 | 0.58 | -1.33 | 9.02 | 11.59 | 9.56 | 2.207 | 2.279 | 99.31 | 43.1 |
| 4.4 | -0.33 | -0.67 | -1.56 | 8.93 | 11.53 | 9.28 | 2.133 | 2.324 | 103.66 | 43.9 |
| 4.5 | -0.53 | -1.78 | -1.83 | 8.84 | 10.82 | 8.87 | 2.029 | 2.344 | 106.91 | 44.6 |
| 4.6 | -0.76 | -2.36 | -1.97 | 8.68 | 9.79 | 8.39 | 1.926 | 2.325 | 108.40 | 44.8 |
| 4.7 | -0.99 | -2.47 | -2.01 | 8.48 | 8.89 | 7.95 | 1.846 | 2.287 | 108.92 | 44.6 |
| 4.8 | -1.18 | -2.40 | -2.01 | 8.26 | 8.23 | 7.54 | 1.783 | 2.246 | 109.26 | 44.3 |
| 4.9 | -1.35 | -2.28 | -1.93 | 8.02 | 7.72 | 7.17 | 1.733 | 2.204 | 109.45 | 43.8 |
| 5.0 | -1.48 | -2.12 | -1.78 | 7.78 | 7.35 | 6.91 | 1.698 | 2.162 | 109.58 | 43.2 |
| 5.1 | -1.57 | -1.98 | -1.66 | 7.57 | 7.11 | 6.78 | 1.677 | 2.133 | 110.25 | 42.8 |
| 5.2 | -1.67 | -1.92 | -1.66 | 7.42 | 6.95 | 6.72 | 1.657 | 2.121 | 111.76 | 42.7 |
| 5.3 | -1.84 | -1.92 | -1.74 | 7.28 | 6.76 | 6.62 | 1.627 | 2.117 | 113.70 | 42.8 |
| 5.4 | -2.06 | -1.89 | -1.83 | 7.08 | 6.57 | 6.45 | 1.588 | 2.109 | 115.45 | 43.0 |
| 5.5 | -2.25 | -1.82 | -1.89 | 6.79 | 6.43 | 6.27 | 1.550 | 2.095 | 116.81 | 43.1 |
| 5.6 | -2.35 | -1.78 | -1.94 | 6.48 | 6.38 | 6.10 | 1.519 | 2.081 | 118.10 | 43.1 |
| 5.7 | -2.41 | -1.83 | -2.00 | 6.20 | 6.41 | 5.94 | 1.491 | 2.074 | 119.81 | 43.3 |
| 5.8 | -2.45 | -2.01 | -2.08 | 5.94 | 6.41 | 5.77 | 1.457 | 2.074 | 121.92 | 43.7 |
| 5.9 | -2.47 | -2.28 | -2.15 | 5.70 | 6.32 | 5.58 | 1.414 | 2.074 | 124.00 | 44.2 |
| 6.0 | -2.49 | -2.55 | -2.19 | 5.48 | 6.08 | 5.36 | 1.364 | 2.067 | 125.71 | 44.7 |
| 6.1 | -2.51 | -2.75 | -2.20 | 5.26 | 5.76 | 5.16 | 1.314 | 2.053 | 126.95 | 45.0 |
| 6.2 | -2.53 | -2.86 | -2.22 | 5.04 | 5.40 | 4.98 | 1.265 | 2.033 | 127.76 | 45.3 |
| 6.3 | -2.53 | -2.87 | -2.23 | 4.83 | 5.05 | 4.79 | 1.219 | 2.007 | 128.17 | 45.5 |
| 6.4 | -2.52 | -2.82 | -2.22 | 4.63 | 4.75 | 4.61 | 1.180 | 1.978 | 128.28 | 45.5 |
| 6.5 | -2.51 | -2.76 | -2.19 | 4.43 | 4.52 | 4.45 | 1.146 | 1.949 | 128.38 | 45.4 |
| 6.6 | -2.48 | -2.70 | -2.17 | 4.23 | 4.32 | 4.31 | 1.115 | 1.921 | 128.53 | 45.4 |
| 6.7 | -2.43 | -2.65 | -2.16 | 4.05 | 4.14 | 4.17 | 1.087 | 1.895 | 128.69 | 45.3 |
| 6.8 | -2.36 | -2.62 | -2.14 | 3.90 | 3.97 | 4.03 | 1.061 | 1.870 | 128.90 | 45.2 |
| 6.9 | -2.30 | -2.59 | -2.12 | 3.78 | 3.80 | 3.91 | 1.036 | 1.848 | 129.21 | 45.2 |
| 7.0 | -2.28 | -2.55 | -2.11 | 3.68 | 3.60 | 3.79 | 1.010 | 1.827 | 129.62 | 45.3 |
| 7.1 | -2.29 | -2.49 | -2.11 | 3.56 | 3.42 | 3.67 | 0.982 | 1.806 | 129.96 | 45.4 |
| 7.2 | -2.29 | -2.40 | -2.10 | 3.40 | 3.26 | 3.54 | 0.954 | 1.782 | 130.04 | 45.5 |
| 7.3 | -2.26 | -2.32 | -2.09 | 3.24 | 3.13 | 3.42 | 0.929 | 1.756 | 129.93 | 45.4 |
| 7.4 | -2.21 | -2.23 | -2.08 | 3.10 | 3.01 | 3.31 | 0.907 | 1.730 | 129.76 | 45.3 |
| 7.5 | -2.14 | -2.15 | -2.07 | 2.97 | 2.92 | 3.19 | 0.887 | 1.705 | 129.60 | 45.2 |
| 7.6 | -2.08 | -2.09 | -2.06 | 2.87 | 2.84 | 3.07 | 0.869 | 1.682 | 129.58 | 45.1 |
| 7.7 | -2.04 | -2.03 | -2.04 | 2.77 | 2.75 | 2.95 | 0.849 | 1.661 | 129.63 | 45.0 |
| 7.8 | -2.00 | -1.97 | -2.02 | 2.67 | 2.67 | 2.82 | 0.830 | 1.639 | 129.56 | 45.0 |
| 7.9 | -1.95 | -1.91 | -1.99 | 2.57 | 2.61 | 2.70 | 0.813 | 1.616 | 129.42 | 44.9 |
| 8.0 | -1.91 | -1.88 | -1.96 | 2.48 | 2.57 | 2.58 | 0.797 | 1.597 | 129.46 | 44.8 |
| 8.1 | -1.86 | -1.87 | -1.93 | 2.40 | 2.52 | 2.46 | 0.779 | 1.579 | 129.63 | 44.9 |
| 8.2 | -1.82 | -1.87 | -1.87 | 2.31 | 2.44 | 2.34 | 0.758 | 1.559 | 129.55 | 45.1 |
| 8.3 | -1.77 | -1.86 | -1.80 | 2.22 | 2.36 | 2.23 | 0.739 | 1.535 | 129.15 | 45.1 |
| 8.4 | -1.72 | -1.86 | -1.71 | 2.15 | 2.26 | 2.15 | 0.723 | 1.512 | 128.73 | 44.9 |
| 8.5 | -1.67 | -1.84 | -1.65 | 2.09 | 2.15 | 2.10 | 0.709 | 1.491 | 128.48 | 44.9 |
| 8.6 | -1.64 | -1.80 | -1.61 | 2.02 | 2.04 | 2.05 | 0.693 | 1.471 | 128.25 | 44.9 |
| 8.7 | -1.61 | -1.74 | -1.58 | 1.95 | 1.95 | 1.99 | 0.677 | 1.450 | 127.85 | 44.9 |
| 8.8 | -1.57 | -1.68 | -1.55 | 1.87 | 1.87 | 1.93 | 0.663 | 1.428 | 127.33 | 44.8 |
| 8.9 | -1.52 | -1.62 | -1.52 | 1.80 | 1.82 | 1.87 | 0.650 | 1.406 | 126.86 | 44.7 |
| 9.0 | -1.47 | -1.59 | -1.49 | 1.74 | 1.76 | 1.80 | 0.638 | 1.387 | 126.50 | 44.6 |
| 9.1 | -1.43 | -1.55 | -1.45 | 1.69 | 1.70 | 1.73 | 0.624 | 1.366 | 126.03 | 44.6 |
| 9.2 | -1.39 | -1.51 | -1.40 | 1.63 | 1.65 | 1.66 | 0.612 | 1.345 | 125.42 | 44.5 |
| 9.3 | -1.35 | -1.48 | -1.35 | 1.58 | 1.59 | 1.61 | 0.602 | 1.325 | 124.86 | 44.3 |
| 9.4 | -1.31 | -1.46 | -1.30 | 1.53 | 1.53 | 1.57 | 0.591 | 1.306 | 124.47 | 44.2 |
| 9.5 | -1.27 | -1.43 | -1.27 | 1.49 | 1.45 | 1.53 | 0.579 | 1.289 | 124.07 | 44.3 |
| 9.6 | -1.24 | -1.38 | -1.25 | 1.44 | 1.37 | 1.49 | 0.565 | 1.269 | 123.46 | 44.3 |
| 9.7 | -1.21 | -1.32 | -1.22 | 1.39 | 1.31 | 1.43 | 0.553 | 1.247 | 122.64 | 44.3 |
| 9.8 | -1.17 | -1.26 | -1.19 | 1.35 | 1.26 | 1.38 | 0.543 | 1.226 | 121.74 | 44.1 |
| 9.9 | -1.13 | -1.21 | -1.16 | 1.30 | 1.22 | 1.34 | 0.534 | 1.205 | 120.86 | 43.9 |
| 10.0 | -1.09 | -1.16 | -1.12 | 1.26 | 1.19 | 1.29 | 0.527 | 1.184 | 120.05 | 43.6 |
| 10.1 | -1.06 | -1.12 | -1.09 | 1.23 | 1.15 | 1.25 | 0.519 | 1.166 | 119.34 | 43.4 |
| 10.2 | -1.03 | -1.08 | -1.06 | 1.20 | 1.12 | 1.21 | 0.511 | 1.148 | 118.69 | 43.3 |
| 10.5 | -0.93 | -0.96 | -0.96 | 1.07 | 1.01 | 1.08 | 0.484 | 1.088 | 115.80 | 42.8 |
| 11.0 | -0.77 | -0.77 | -0.79 | 0.91 | 0.91 | 0.91 | 0.458 | 0.994 | 110.81 | 41.2 |
| 11.5 | -0.62 | -0.67 | -0.62 | 0.81 | 0.79 | 0.79 | 0.437 | 0.909 | 105.96 | 39.5 |
| 12.0 | -0.48 | -0.54 | -0.46 | 0.71 | 0.67 | 0.69 | 0.423 | 0.818 | 99.52 | 37.2 |
| 12.5 | -0.36 | -0.41 | -0.33 | 0.62 | 0.58 | 0.63 | 0.416 | 0.735 | 93.11 | 34.6 |
| 13.0 | -0.24 | -0.28 | -0.24 | 0.57 | 0.50 | 0.58 | 0.419 | 0.656 | 86.42 | 31.5 |
| 13.5 | -0.15 | -0.17 | -0.15 | 0.52 | 0.44 | 0.52 | 0.425 | 0.580 | 79.40 | 28.3 |
| 14.0 | -0.06 | -0.05 | -0.07 | 0.47 | 0.41 | 0.47 | 0.442 | 0.507 | 71.99 | 24.3 |
| 14.5 | 0.02 | 0.03 | 0.01 | 0.42 | 0.39 | 0.42 | 0.466 | 0.442 | 64.92 | 20.5 |
| 15.0 | 0.12 | 0.10 | 0.11 | 0.41 | 0.37 | 0.39 | 0.508 | 0.383 | 58.25 | 16.1 |
| 15.5 | 0.17 | 0.17 | 0.17 | 0.43 | 0.36 | 0.41 | 0.550 | 0.364 | 57.18 | 13.2 |
| 16.0 | 0.18 | 0.21 | 0.20 | 0.39 | 0.36 | 0.37 | 0.558 | 0.337 | 54.59 | 12.2 |
| 16.5 | 0.25 | 0.25 | 0.27 | 0.37 | 0.34 | 0.36 | 0.589 | 0.301 | 50.40 | 9.9 |
| 17.0 | 0.27 | 0.31 | 0.30 | 0.38 | 0.32 | 0.35 | 0.611 | 0.289 | 49.75 | 8.8 |
| 17.5 | 0.30 | 0.34 | 0.32 | 0.34 | 0.34 | 0.35 | 0.627 | 0.272 | 48.25 | 7.9 |
| 18.0 | 0.33 | 0.34 | 0.34 | 0.32 | 0.32 | 0.32 | 0.633 | 0.254 | 46.28 | 7.3 |
| 18.5 | 0.37 | 0.37 | 0.39 | 0.30 | 0.29 | 0.30 | 0.653 | 0.225 | 42.28 | 6.2 |
| 19.0 | 0.39 | 0.41 | 0.41 | 0.30 | 0.28 | 0.30 | 0.672 | 0.220 | 42.34 | 5.5 |
| 19.5 | 0.42 | 0.42 | 0.42 | 0.28 | 0.27 | 0.29 | 0.682 | 0.206 | 40.73 | 5.0 |
| 20.0 | 0.44 | 0.45 | 0.44 | 0.27 | 0.26 | 0.28 | 0.693 | 0.195 | 39.55 | 4.6 |
| 20.5 | 0.46 | 0.46 | 0.45 | 0.26 | 0.24 | 0.26 | 0.699 | 0.182 | 37.72 | 4.2 |
| 21.0 | 0.49 | 0.49 | 0.48 | 0.24 | 0.23 | 0.25 | 0.716 | 0.167 | 35.56 | 3.6 |

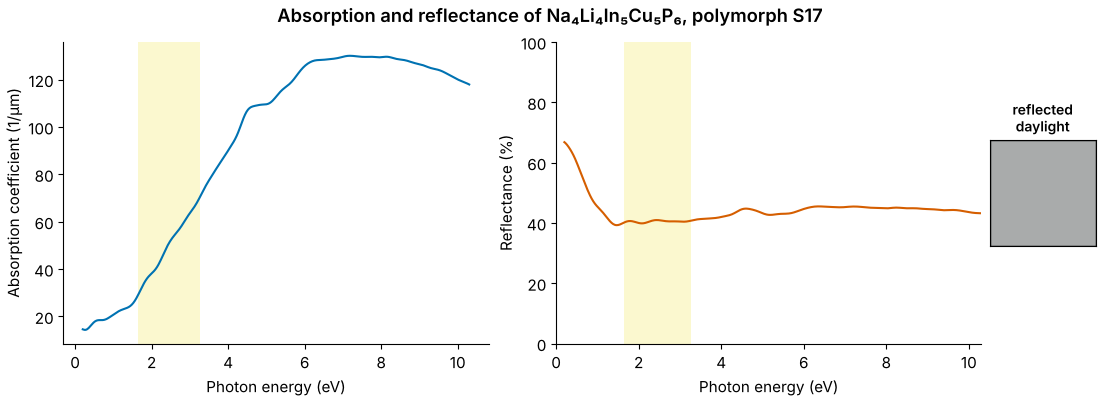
The absorption coefficient of the mean permittivity (left), and the reflectance face on as a mean over polarisations, smoothed by 0.05 eV (middle). Yellow marks the visible range. The square is the colour of reflected daylight.

Reflected daylight has the CIELAB coordinates L* 70, a* -1, b* 0, which is grey.

#### Energy loss and films

A fast electron loses energy in proportion to −Im(1/ε), which peaks at a plasmon, where ε₁ passes through zero. A peak at which ε₁ stays far from zero comes from transitions between bands, and the main plasmon can lie above the range shown. Local fields, which are left out, move such peaks.

A free-standing film of thickness d passes the share |(1 − r²) e^(iδ) / (1 − r² e^(2iδ))|² of the light, with r = (√ε − 1)/(√ε + 1) and δ = 2π √ε d/λ. The table gives it in %, for the mean permittivity.

| Wavelength (nm) | 5 nm | 20 nm | 50 nm |
| --- | --- | --- | --- |
| 193 | 49.9 | 8.2 | 0.2 |
| 248 | 45.5 | 8.6 | 0.4 |
| 355 | 44.4 | 10.8 | 1.2 |
| 405 | 47.3 | 12.8 | 2.2 |
| 486 | 50.3 | 14.7 | 3.5 |
| 589 | 56.0 | 18.5 | 6.1 |
| 656 | 57.9 | 19.8 | 6.8 |
| 1064 | 70.2 | 31.4 | 12.2 |
| 1550 | 73.9 | 36.3 | 14.6 |
| 2500 | 73.1 | 35.5 | 13.8 |

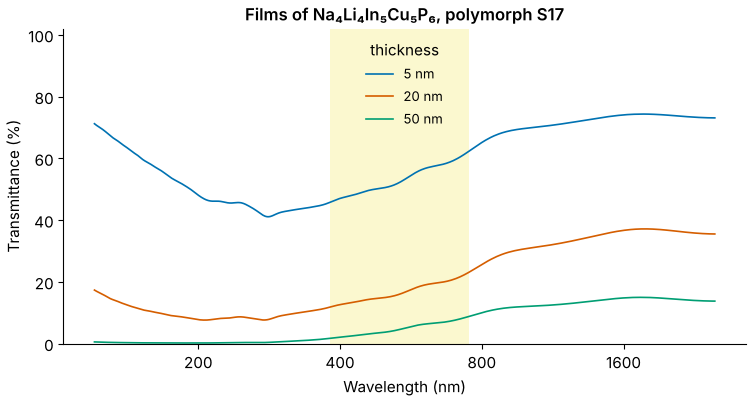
The transmittance of free-standing films of fine grains. Yellow marks the visible range.

#### Error bars

Each value was found again on each mesh alone. Its error bar is their standard deviation. The meshes are close to each other, and all have the same count along a₃, so that covers only part of the sampling's error, and not the smearing, the functional or the assumed damping. Every mesh has the carriers' plasma energies, whose own error is left out.

|  | Value | 7×2×2 | 8×2×2 | 8×3×2 | ± |
| --- | --- | --- | --- | --- | --- |
| Plasma edge along x, where ε₁ first rises through zero (eV) | 0.11 | 0.11 | 0.10 | 0.12 | 0.01 |
| Plasma edge along y, where ε₁ first rises through zero (eV) | 1.00 | 0.83 | 1.00 | 1.13 | 0.15 |
| Reflectance at 193 nm (%) | 45.5 | 44.7 | 45.9 | 45.9 | 0.7 |
| Reflectance at 450 nm (%) | 40.5 | 40.6 | 40.6 | 40.3 | 0.2 |
| Reflectance at 589 nm (%) | 39.8 | 40.1 | 39.8 | 39.6 | 0.3 |
| Reflectance at 1550 nm (%) | 49.7 | 50.5 | 49.7 | 48.9 | 0.8 |

#### Limits

n, k, α, the loss function and the films use the plain mean of ε, which is rough wherever ε₁ has unlike signs along the axes.



Further known sources of error: the limited number of empty bands.

## Fermi surface and conduction of Na4Li4In5Cu5P6 (S17)

The bands are VASP's, in r²SCAN, with a Hubbard U where the polymorph has one.

The values are those of state S17, which stands for the polymorph.

The cell, in Å, is the one relaxed in r²SCAN+rVV10, with 48 atoms. Tensors are in its Cartesian frame.

```
    0.0000    -3.9655     0.0000
  -14.6008     0.0000    -0.0058
    1.4797     0.0000   -15.4425
```

The density was found in r²SCAN without spin polarisation or U, in VASP, with plane waves to 500 eV on an 8×3×2 mesh. The levels were then calculated on an 18×6×6 mesh, at 200 distinct points, and BoltzTraP2's Fourier series carried them to a 125×33×33 one. All that took 10069 s on 16 CPUs (AMD EPYC). These are the levels of the 8 bands that come nearest to the Fermi level, in eV from VASP's value of it, at the 120 points where one is nearest.

| k | Band 185 | Band 186 | Band 187 | Band 188 | Band 189 | Band 190 | Band 191 | Band 192 |
| --- | --- | --- | --- | --- | --- | --- | --- | --- |
| (0.278, 0.5, 0.333) | −1.052 | −0.856 | −0.819 | −0.787 | −0.650 | −0.551 | −0.226 | −0.001 |
| (0.278, 0.333, 0.5) | −1.044 | −0.887 | −0.826 | −0.785 | −0.677 | −0.507 | −0.261 | 0.001 |
| (0.056, −0.333, 0.333) | −0.238 | −0.130 | 0.002 | 0.150 | 0.368 | 0.653 | 1.156 | 1.326 |
| (0.111, 0, 0) | −0.478 | −0.341 | −0.148 | −0.085 | 0.004 | 0.799 | 0.861 | 1.209 |
| (0.111, −0.167, 0.167) | −0.458 | −0.308 | −0.186 | −0.092 | 0.004 | 0.755 | 0.885 | 1.165 |
| (0, −0.333, 0.333) | −0.132 | −0.005 | 0.021 | 0.303 | 0.558 | 0.625 | 1.118 | 1.307 |
| (0, 0.333, 0.5) | −0.130 | −0.006 | 0.016 | 0.307 | 0.556 | 0.590 | 1.013 | 1.400 |
| (0.111, 0, 0.167) | −0.465 | −0.316 | −0.159 | −0.104 | −0.007 | 0.733 | 0.884 | 1.186 |
| (0.056, 0.333, 0.5) | −0.256 | −0.141 | 0.007 | 0.159 | 0.365 | 0.611 | 1.054 | 1.422 |
| (0.389, 0, 0) | −1.317 | −1.202 | −1.079 | −0.947 | −0.761 | −0.645 | −0.456 | −0.010 |
| (0, 0.5, 0.5) | −0.132 | 0.013 | 0.086 | 0.300 | 0.550 | 0.557 | 1.052 | 1.339 |
| (0.278, 0.333, 0.333) | −1.069 | −0.880 | −0.823 | −0.756 | −0.708 | −0.494 | −0.194 | 0.016 |
| (0, 0.5, 0.333) | −0.135 | 0.017 | 0.110 | 0.299 | 0.553 | 0.617 | 1.025 | 1.364 |
| (0.389, 0, 0.167) | −1.303 | −1.217 | −1.061 | −0.952 | −0.772 | −0.653 | −0.471 | −0.018 |
| (0.056, −0.333, 0.167) | −0.245 | −0.115 | 0.018 | 0.153 | 0.375 | 0.781 | 1.181 | 1.315 |
| (0.111, 0.167, 0.333) | −0.463 | −0.275 | −0.211 | −0.092 | −0.018 | 0.705 | 0.857 | 1.099 |
| (0.111, 0.167, 0) | −0.474 | −0.318 | −0.168 | −0.074 | 0.019 | 0.812 | 0.870 | 1.183 |
| (0, 0.333, 0.333) | −0.133 | 0.019 | 0.041 | 0.306 | 0.560 | 0.664 | 0.942 | 1.438 |
| (0.111, 0.167, 0.167) | −0.464 | −0.287 | −0.185 | −0.074 | 0.020 | 0.754 | 0.862 | 1.150 |
| (0.278, 0.5, 0.5) | −1.058 | −0.839 | −0.833 | −0.792 | −0.627 | −0.571 | −0.272 | −0.021 |
| (0.278, −0.333, 0.333) | −1.037 | −0.886 | −0.840 | −0.795 | −0.645 | −0.511 | −0.247 | 0.023 |
| (0.111, −0.167, 0.333) | −0.447 | −0.291 | −0.208 | −0.112 | −0.023 | 0.678 | 0.891 | 1.123 |
| (0, 0.167, 0.5) | −0.166 | −0.129 | 0.023 | 0.318 | 0.569 | 0.621 | 0.999 | 1.388 |
| (0, 0.5, 0.167) | −0.140 | 0.024 | 0.148 | 0.296 | 0.559 | 0.736 | 1.024 | 1.333 |
| (0, 0.333, 0.167) | −0.137 | 0.026 | 0.089 | 0.302 | 0.566 | 0.768 | 0.969 | 1.406 |
| (0, −0.333, 0.167) | −0.137 | 0.026 | 0.028 | 0.300 | 0.564 | 0.750 | 1.161 | 1.285 |
| (0, 0.167, 0.333) | −0.133 | −0.131 | 0.026 | 0.317 | 0.572 | 0.665 | 1.006 | 1.425 |
| (0, −0.167, 0.333) | −0.134 | −0.129 | 0.026 | 0.315 | 0.570 | 0.618 | 1.094 | 1.342 |
| (0, 0, 0.5) | −0.268 | −0.128 | 0.026 | 0.324 | 0.575 | 0.625 | 1.013 | 1.379 |
| (0, 0.5, 0) | −0.143 | 0.027 | 0.163 | 0.294 | 0.563 | 0.795 | 1.054 | 1.281 |
| (0, 0, 0.333) | −0.229 | −0.129 | 0.029 | 0.321 | 0.578 | 0.630 | 1.078 | 1.378 |
| (0.111, −0.333, 0.333) | −0.456 | −0.289 | −0.202 | −0.072 | 0.029 | 0.668 | 0.859 | 1.119 |
| (0.111, 0.333, 0.5) | −0.443 | −0.318 | −0.174 | −0.071 | 0.030 | 0.613 | 0.847 | 1.099 |
| (0, 0.333, 0) | −0.139 | 0.031 | 0.073 | 0.299 | 0.568 | 0.830 | 1.064 | 1.338 |
| (0.278, 0.5, 0.167) | −1.071 | −0.901 | −0.797 | −0.769 | −0.679 | −0.512 | −0.136 | 0.031 |
| (0.278, 0, 0.5) | −1.022 | −0.917 | −0.892 | −0.830 | −0.669 | −0.424 | −0.174 | 0.031 |
| (0.222, 0, 0) | −0.960 | −0.815 | −0.806 | −0.479 | −0.375 | −0.108 | 0.032 | 0.393 |
| (0, 0.167, 0.167) | −0.133 | −0.074 | 0.032 | 0.311 | 0.577 | 0.735 | 1.095 | 1.439 |
| (0.389, 0, 0.333) | −1.264 | −1.226 | −1.032 | −0.947 | −0.797 | −0.670 | −0.504 | −0.032 |
| (0, −0.167, 0.167) | −0.131 | −0.093 | 0.033 | 0.309 | 0.575 | 0.712 | 1.227 | 1.318 |
| (0.111, 0, 0.333) | −0.459 | −0.283 | −0.214 | −0.127 | −0.034 | 0.686 | 0.893 | 1.133 |
| (0.056, 0.333, 0.333) | −0.265 | −0.134 | 0.034 | 0.174 | 0.368 | 0.678 | 0.981 | 1.497 |
| (0, 0, 0.167) | −0.132 | −0.130 | 0.035 | 0.315 | 0.582 | 0.698 | 1.199 | 1.397 |
| (0.222, 0, 0.167) | −0.935 | −0.813 | −0.766 | −0.497 | −0.396 | −0.110 | 0.035 | 0.377 |
| (0.278, 0.167, 0.5) | −1.021 | −0.930 | −0.860 | −0.802 | −0.683 | −0.444 | −0.219 | 0.035 |
| (0, 0.167, 0) | −0.133 | −0.069 | 0.036 | 0.308 | 0.579 | 0.796 | 1.184 | 1.389 |
| (0, 0, 0) | −0.130 | −0.098 | 0.038 | 0.312 | 0.584 | 0.768 | 1.269 | 1.373 |
| (0.278, 0.5, 0) | −1.096 | −0.923 | −0.792 | −0.758 | −0.686 | −0.494 | −0.088 | 0.038 |
| (0.389, 0, 0.5) | −1.259 | −1.210 | −1.026 | −0.929 | −0.812 | −0.680 | −0.524 | −0.038 |
| (0.167, 0.5, 0.5) | −0.690 | −0.572 | −0.519 | −0.304 | −0.038 | 0.285 | 0.498 | 0.523 |
| (0.5, −0.167, 0.333) | −1.311 | −1.272 | −1.080 | −1.008 | −0.855 | −0.852 | −0.660 | −0.039 |
| (0.222, 0, 0.333) | −0.877 | −0.805 | −0.707 | −0.556 | −0.441 | −0.125 | 0.040 | 0.348 |
| (0.222, 0, 0.5) | −0.857 | −0.761 | −0.689 | −0.616 | −0.466 | −0.139 | 0.040 | 0.339 |
| (0.5, 0.167, 0.5) | −1.298 | −1.271 | −1.041 | −1.033 | −0.862 | −0.850 | −0.675 | −0.040 |
| (0.111, 0.5, 0) | −0.452 | −0.297 | −0.242 | −0.041 | 0.145 | 0.776 | 0.935 | 1.104 |
| (0.056, 0.333, 0) | −0.266 | −0.107 | 0.042 | 0.170 | 0.379 | 0.858 | 1.087 | 1.371 |
| (0.111, 0.167, 0.5) | −0.453 | −0.301 | −0.200 | −0.118 | −0.042 | 0.677 | 0.879 | 1.081 |
| (0.5, −0.167, 0.167) | −1.336 | −1.262 | −1.115 | −0.975 | −0.863 | −0.850 | −0.628 | −0.043 |
| (0.222, 0.167, 0.333) | −0.872 | −0.782 | −0.651 | −0.552 | −0.451 | −0.091 | 0.043 | 0.319 |
| (0.056, 0.167, 0) | −0.268 | −0.113 | −0.044 | 0.164 | 0.388 | 0.827 | 1.213 | 1.425 |
| (0.111, 0.5, 0.167) | −0.459 | −0.275 | −0.245 | −0.044 | 0.137 | 0.745 | 0.871 | 1.107 |
| (0.222, 0.167, 0.5) | −0.838 | −0.803 | −0.661 | −0.600 | −0.452 | −0.129 | 0.044 | 0.312 |
| (0.278, 0.333, 0.167) | −1.107 | −0.910 | −0.805 | −0.754 | −0.696 | −0.478 | −0.115 | 0.045 |
| (0.167, 0.5, 0.333) | −0.681 | −0.574 | −0.496 | −0.323 | −0.045 | 0.293 | 0.510 | 0.576 |
| (0.111, 0.333, 0) | −0.463 | −0.299 | −0.216 | −0.046 | 0.085 | 0.805 | 0.908 | 1.124 |
| (0.278, 0.167, 0.333) | −1.071 | −0.932 | −0.862 | −0.779 | −0.684 | −0.428 | −0.161 | 0.047 |
| (0.5, 0.167, 0.333) | −1.303 | −1.266 | −1.041 | −1.008 | −0.875 | −0.869 | −0.643 | −0.047 |
| (0.111, 0, 0.5) | −0.462 | −0.294 | −0.237 | −0.137 | −0.047 | 0.691 | 0.896 | 1.088 |
| (0.278, 0, 0.333) | −1.068 | −0.929 | −0.888 | −0.811 | −0.660 | −0.408 | −0.149 | 0.048 |
| (0.111, 0.5, 0.333) | −0.461 | −0.301 | −0.198 | −0.048 | 0.114 | 0.630 | 0.829 | 1.117 |
| (0.5, 0.167, 0) | −1.338 | −1.254 | −1.104 | −0.963 | −0.874 | −0.852 | −0.609 | −0.049 |
| (0.111, −0.333, 0.167) | −0.465 | −0.279 | −0.226 | −0.055 | 0.049 | 0.777 | 0.881 | 1.133 |
| (0.111, 0.5, 0.5) | −0.453 | −0.324 | −0.172 | −0.049 | 0.100 | 0.564 | 0.826 | 1.120 |
| (0.056, 0.167, 0.167) | −0.274 | −0.126 | −0.050 | 0.172 | 0.387 | 0.766 | 1.121 | 1.508 |
| (0.111, 0.333, 0.167) | −0.457 | −0.274 | −0.229 | −0.051 | 0.112 | 0.769 | 0.833 | 1.095 |
| (0.056, 0.333, 0.167) | −0.269 | −0.116 | 0.052 | 0.185 | 0.376 | 0.788 | 0.999 | 1.448 |
| (0.5, 0.167, 0.167) | −1.323 | −1.256 | −1.071 | −0.972 | −0.885 | −0.864 | −0.612 | −0.053 |
| (0.056, 0, 0) | −0.292 | −0.126 | −0.054 | 0.167 | 0.393 | 0.799 | 1.311 | 1.407 |
| (0.167, 0.5, 0.167) | −0.678 | −0.579 | −0.449 | −0.361 | −0.054 | 0.313 | 0.527 | 0.680 |
| (0.278, −0.167, 0.333) | −1.056 | −0.908 | −0.872 | −0.805 | −0.658 | −0.441 | −0.217 | 0.054 |
| (0.222, −0.167, 0.333) | −0.858 | −0.822 | −0.709 | −0.589 | −0.410 | −0.152 | 0.057 | 0.334 |
| (0.167, 0.5, 0) | −0.676 | −0.585 | −0.430 | −0.376 | −0.058 | 0.326 | 0.534 | 0.724 |
| (0.222, 0.167, 0.167) | −0.922 | −0.775 | −0.700 | −0.506 | −0.413 | −0.088 | 0.058 | 0.353 |
| (0.167, 0.333, 0.167) | −0.653 | −0.546 | −0.450 | −0.360 | −0.059 | 0.305 | 0.508 | 0.690 |
| (0.056, −0.167, 0.167) | −0.256 | −0.126 | −0.060 | 0.160 | 0.384 | 0.747 | 1.278 | 1.350 |
| (0.111, 0.333, 0.333) | −0.456 | −0.295 | −0.198 | −0.060 | 0.080 | 0.663 | 0.825 | 1.088 |
| (0.278, −0.333, 0.167) | −1.063 | −0.928 | −0.819 | −0.779 | −0.645 | −0.487 | −0.181 | 0.062 |
| (0.333, 0, 0) | −1.125 | −1.120 | −1.001 | −0.952 | −0.728 | −0.557 | −0.165 | −0.063 |
| (0.167, 0.333, 0.333) | −0.631 | −0.552 | −0.460 | −0.366 | −0.065 | 0.299 | 0.490 | 0.603 |
| (0.222, 0.167, 0) | −0.948 | −0.796 | −0.747 | −0.503 | −0.383 | −0.123 | 0.067 | 0.382 |
| (0.222, −0.167, 0.167) | −0.921 | −0.810 | −0.755 | −0.538 | −0.379 | −0.153 | 0.067 | 0.371 |
| (0.444, 0, 0.5) | −1.288 | −1.274 | −1.060 | −0.934 | −0.835 | −0.826 | −0.642 | 0.067 |
| (0.333, 0, 0.167) | −1.144 | −1.117 | −0.997 | −0.951 | −0.740 | −0.565 | −0.194 | −0.069 |
| (0.278, 0.333, 0) | −1.101 | −0.945 | −0.804 | −0.760 | −0.668 | −0.468 | −0.116 | 0.070 |
| (0.444, 0, 0.333) | −1.294 | −1.271 | −1.065 | −0.952 | −0.830 | −0.817 | −0.623 | 0.070 |
| (0.056, 0, 0.167) | −0.288 | −0.144 | −0.071 | 0.169 | 0.391 | 0.733 | 1.242 | 1.458 |
| (0.222, 0.333, 0.5) | −0.851 | −0.806 | −0.693 | −0.534 | −0.396 | −0.152 | 0.074 | 0.236 |
| (0.056, 0.167, 0.333) | −0.272 | −0.177 | −0.075 | 0.175 | 0.381 | 0.704 | 1.037 | 1.504 |
| (0.278, 0.167, 0.167) | −1.105 | −0.953 | −0.851 | −0.763 | −0.666 | −0.416 | −0.108 | 0.078 |
| (0.444, 0, 0.167) | −1.305 | −1.249 | −1.095 | −0.957 | −0.824 | −0.802 | −0.594 | 0.079 |
| (0.222, −0.333, 0.333) | −0.869 | −0.811 | −0.705 | −0.563 | −0.368 | −0.175 | 0.079 | 0.273 |
| (0.167, 0.333, 0) | −0.677 | −0.577 | −0.474 | −0.337 | −0.080 | 0.290 | 0.529 | 0.760 |
| (0.444, 0, 0) | −1.314 | −1.240 | −1.108 | −0.956 | −0.820 | −0.796 | −0.583 | 0.084 |
| (0.056, 0.5, 0) | −0.270 | −0.112 | 0.085 | 0.198 | 0.377 | 0.825 | 1.077 | 1.318 |
| (0.278, 0, 0.167) | −1.087 | −0.949 | −0.882 | −0.790 | −0.646 | −0.388 | −0.108 | 0.085 |
| (0.333, 0, 0.333) | −1.161 | −1.125 | −0.999 | −0.918 | −0.771 | −0.583 | −0.256 | −0.086 |
| (0.444, −0.167, 0.167) | −1.283 | −1.250 | −1.091 | −0.977 | −0.828 | −0.784 | −0.605 | −0.087 |
| (0.056, −0.167, 0.333) | −0.267 | −0.152 | −0.088 | 0.165 | 0.377 | 0.660 | 1.141 | 1.400 |
| (0.056, 0.5, 0.167) | −0.261 | −0.119 | 0.089 | 0.188 | 0.372 | 0.761 | 1.048 | 1.364 |
| (0.167, 0.333, 0.5) | −0.642 | −0.560 | −0.501 | −0.352 | −0.089 | 0.278 | 0.499 | 0.577 |
| (0.444, 0.167, 0) | −1.297 | −1.253 | −1.096 | −0.967 | −0.828 | −0.781 | −0.588 | −0.090 |
| (0.444, −0.167, 0.333) | −1.277 | −1.261 | −1.067 | −0.967 | −0.845 | −0.792 | −0.635 | −0.090 |
| (0.056, 0, 0.333) | −0.286 | −0.217 | −0.091 | 0.175 | 0.385 | 0.676 | 1.117 | 1.455 |
| (0.278, 0, 0) | −1.081 | −0.953 | −0.879 | −0.788 | −0.640 | −0.381 | −0.092 | 0.102 |
| (0.278, −0.167, 0.167) | −1.082 | −0.931 | −0.865 | −0.785 | −0.642 | −0.421 | −0.174 | 0.092 |
| (0.056, 0.167, 0.5) | −0.271 | −0.191 | −0.093 | 0.172 | 0.375 | 0.665 | 1.037 | 1.459 |
| (0.444, 0.167, 0.5) | −1.299 | −1.244 | −1.068 | −0.937 | −0.864 | −0.794 | −0.649 | −0.094 |
| (0.444, 0.167, 0.167) | −1.300 | −1.252 | −1.083 | −0.958 | −0.843 | −0.785 | −0.596 | −0.095 |
| (0.333, 0, 0.5) | −1.158 | −1.129 | −0.998 | −0.890 | −0.793 | −0.593 | −0.291 | −0.095 |
| (0.167, −0.333, 0.167) | −0.699 | −0.596 | −0.482 | −0.352 | −0.096 | 0.273 | 0.533 | 0.734 |

For the density VASP printed:

```
       N       E                     dE             d eps       ncg     rms          rms(c)
DAV:   1    -0.523442628772E+03   -0.52344E+03   -0.91475E+00 16928   0.344E+01    0.992E+00
DAV:   2    -0.523718712205E+03   -0.27608E+00   -0.14074E+01 15904   0.470E+01    0.119E+01
DAV:   3    -0.522878688191E+03    0.84002E+00   -0.31574E+00 16544   0.203E+01    0.389E+00
DAV:   4    -0.522829872223E+03    0.48816E-01   -0.90198E-01 17248   0.113E+01    0.383E+00
DAV:   5    -0.522853871713E+03   -0.23999E-01   -0.50818E-01 18168   0.574E+00    0.267E+00
DAV:   6    -0.522863486131E+03   -0.96144E-02   -0.11828E-01 17032   0.377E+00    0.180E+00
DAV:   7    -0.522868269940E+03   -0.47838E-02   -0.88509E-02 17880   0.304E+00    0.889E-01
DAV:   8    -0.522866748768E+03    0.15212E-02   -0.35784E-02 16640   0.219E+00    0.427E-01
DAV:   9    -0.522867140795E+03   -0.39203E-03   -0.94148E-03 14760   0.740E-01    0.305E-01
DAV:  10    -0.522867271734E+03   -0.13094E-03   -0.29555E-03 16544   0.437E-01    0.276E-01
DAV:  11    -0.522867129477E+03    0.14226E-03   -0.34878E-04 10424   0.206E-01    0.164E-01
DAV:  12    -0.522866883272E+03    0.24621E-03   -0.25158E-04  8928   0.305E-01    0.708E-02
DAV:  13    -0.522866882020E+03    0.12518E-05   -0.10691E-04  7368   0.189E-01    0.459E-02
DAV:  14    -0.522866881574E+03    0.44604E-06   -0.62560E-05  6920   0.119E-01
   1 F= -.52286688E+03 E0= -.52284849E+03  d E =-.367831E-01
```

### The Fermi surface

Counting the electrons on the fine mesh at 300 K puts the Fermi level +11 meV from VASP's. The sheets are:

| Band | Share of the zone filled | States per eV and cell | Speed (10⁶ m/s) | Width (eV) |
| --- | --- | --- | --- | --- |
| 186 | 0.987 | 0.593 | 0.24 | 1.30 |
| 187 | 0.922 | 1.64 | 0.27 | 1.31 |
| 188 | 0.815 | 0.871 | 0.45 | 1.37 |
| 189 | 0.754 | 1.07 | 0.42 | 1.48 |
| 190 | 0.602 | 0.601 | 0.65 | 1.73 |
| 191 | 0.531 | 0.678 | 0.59 | 2.00 |
| 192 | 0.389 | 1.74 | 0.40 | 2.07 |

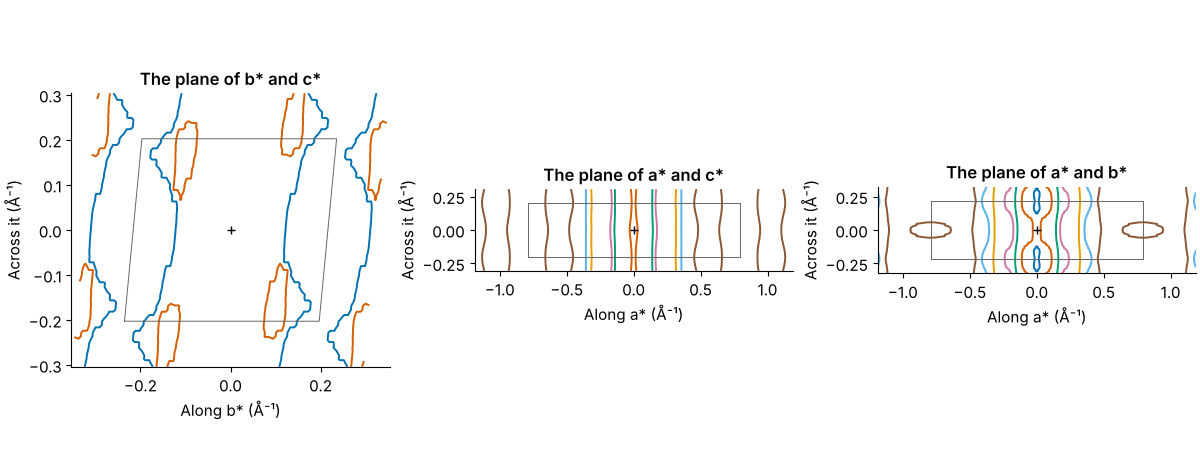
The Fermi surface of Na4Li4In5Cu5P6 (S17), cut by three planes through Γ, which the cross marks. The grey outline is one cell of the reciprocal lattice, whose a*, b* and c* lie along the Cartesian directions (0.00, −1.00, 0.00), (−1.00, 0.00, −0.10) and (0.00, 0.00, −1.00). Colours tell the bands apart.

### Conduction

With one time τ between collisions, σ/τ = e² ∑ vv (−∂f/∂E) over a unit volume. At 300 K, in 10¹⁹ S/(m s), it is:

```
    3.347     0.000    -0.024
    0.000    19.549     0.000
   -0.024     0.000     0.258
```

Each principal value gives a plasma energy ħ√(σ/τε₀). With one free path λ instead, σ/λ is the same sum with each term over its speed. In 10¹⁴ S/m² it is:

```
    0.860     0.000    -0.008
    0.000     4.068     0.000
   -0.008     0.000     0.075
```

7 bands cross the Fermi level, with 0.15 states per eV and atom and a root mean square speed of 0.42×10⁶ m/s. The unscreened plasma energies along the principal axes are 0.36, 1.3 and 3.1 eV. The product of the resistivity and the free path is 60×10⁻¹⁶ Ω m², the inverse of the mean σ/λ, which is for grains side by side.

| T (K) | Fermi level (meV) | States per eV and atom | σ/τ (S/(m s)) | σ/τ on the coarser mesh | S (μV/K) | S on the coarser mesh |
| --- | --- | --- | --- | --- | --- | --- |
| 300 | +11 | 0.150 | 7.72×10¹⁹ | 7.79×10¹⁹ | +6.5 | +5.6 |
| 600 | +21 | 0.144 | 7.66×10¹⁹ | 7.70×10¹⁹ | +9.3 | +6.5 |
| 900 | +33 | 0.141 | 7.67×10¹⁹ | 7.66×10¹⁹ | +10.9 | +7.1 |

### Limits

Two bands touch within 0.1 eV of the Fermi level. The Fourier series rounds that crossing, which tends to make the density of states too high and the speeds too low. A mesh twice as coarse, on the same density, changes the mean σ/τ by under 1%, and a Fourier series smooths the places where bands cross. Spin–orbit coupling is left out. The time between collisions wasn't calculated, since that needs the coupling to phonons, so no resistivity is predicted. One time for all carriers often gives a metal's Seebeck coefficient the wrong sign.
